# Simulated properties of Na15TaVSbO15, polymorph S4

The nominal charges in Na15TaVSbO15 are Na +1, Ta +5, V +5, Sb +5 and O -2. A structure search gave the polymorphs and their orderings their names. “The learned potential” is the interatomic potential of that search. Our DFT code, like VASP, is a plane-wave DFT code. These logs supplement a report on the compound, whose other calculations supply the inputs that aren't derived here.

S29, an ordered state of polymorph S4, as relaxed in r²SCAN+rVV10 with no U, in fractional coordinates:
Cm; a 14.348, b 9.771, c 6.411, α 90.0, β 103.3, γ 90.0
Na 2a 0.142 0.000 0.786
Na 4b 0.329 0.166 0.168
Na 4b 0.502 0.682 0.447
Na 4b 0.664 0.177 0.295
Na 4b 0.658 0.811 0.797
Na 4b 0.508 0.669 0.970
Na 2a 0.831 0.000 0.095
Na 2a 0.471 0.000 0.450
Na 4b 0.328 0.830 0.618
Ta 2a 0.518 0.000 0.971
V 2a 0.849 0.000 0.558
Sb 2a 0.164 0.000 0.300
O 2a 0.651 0.000 0.048
O 4b 0.492 0.859 0.744
O 4b 0.484 0.860 0.164
O 2a 0.307 0.000 0.386
O 4b 0.833 0.142 0.395
O 2a 0.770 0.000 0.723
O 2a 0.964 0.000 0.704
O 4b 0.170 0.854 0.073
O 2a 0.019 0.000 0.222
O 4b 0.164 0.150 0.528
Na has 4 to 6 O at 2.21–2.63 Å; Ta has 5 O at 1.86–1.98 Å; V has 4 O at 1.70–1.72 Å; Sb has 6 O at 2.01–2.07 Å.
By those neighbours, the Na polyhedra share corners and edges with one another and form a three-dimensional network; no two Ta share an anion; no two V share an anion; no two Sb share an anion. All the bonds between cations and anions together form a three-dimensional network.

A calculation below may use another cell or other axes, or relax the structure again.

## Charges and bonding of Na15TaVSbO15 in polymorph S4

Values are for ordering S29 (Cm) alone. It stands for 100% of this polymorph's weight at 300 K, which includes any orderings that have no DFT of their own.

Bader's analysis divides space at the surfaces across which the electron density has no gradient, so that each nucleus has a basin. The basins were found in the density of all electrons, rebuilt from the projector-augmented waves, with the weights of Yu and Trinkle in critic2. The smooth valence density was then added up in them, since a grid can't resolve the cusps at the nuclei.

The cell has 33 atoms, and these vectors in Å, which fix the axes x, y and z and all fractional coordinates: a₁ = (6.4100, -0.0407, -0.0869); a₂ = (1.6934, 8.5112, -0.1523); a₃ = (1.7745, 3.0319, 7.9368). The density is that of r²SCAN+rVV10 in VASP at 600 eV, on a 4×3×3 mesh of k-points, and is tabulated on a grid of 108×150×150 points.

```
       N       E                     dE             d eps       ncg     rms          rms(c)
DAV:   1    -0.300674651904E+03   -0.30067E+03   -0.14371E+01  9416   0.526E+01    0.424E+01
DAV:   2    -0.296272202880E+03    0.44024E+01   -0.11264E+01  9864   0.405E+01    0.273E+01
DAV:   3    -0.296095582017E+03    0.17662E+00   -0.71326E+00  9784   0.367E+01    0.195E+01
DAV:   4    -0.294840616491E+03    0.12550E+01   -0.20424E+00  9752   0.175E+01    0.230E+00
DAV:   5    -0.294763456953E+03    0.77160E-01   -0.26275E-01 10056   0.419E+00    0.814E-01
DAV:   6    -0.294758918201E+03    0.45388E-02   -0.21049E-02 10480   0.927E-01    0.532E-01
DAV:   7    -0.294755467386E+03    0.34508E-02   -0.14059E-02 10052   0.993E-01    0.113E-01
DAV:   8    -0.294755720716E+03   -0.25333E-03   -0.23879E-03  7816   0.239E-01    0.123E-01
DAV:   9    -0.294755532185E+03    0.18853E-03   -0.49132E-04  8180   0.221E-01    0.584E-02
DAV:  10    -0.294755480946E+03    0.51239E-04   -0.15628E-04  7256   0.108E-01    0.216E-02
DAV:  11    -0.294755483190E+03   -0.22433E-05   -0.93484E-06  4984   0.496E-02
   1 F= -.29475548E+03 E0= -.29475548E+03  d E =-.177526E-40
```

This is critic2's table, with the atoms in order of atomic number. Volumes are in bohr³, each of 0.14818 Å³. The last column has the valence electrons in each basin, and the columns cp, ncp and mult, which label the sites, aren't used. Nor are Pop and Lap, the sums of the whole density and its Laplacian, which the cusps spoil.

```
* Integrated atomic properties
# Integrable properties 1 to 4
# Id   cp   ncp   Name  Z   mult     Volume            Pop             Lap          electrons
  1    1    1      O    8   --   1.15374240E+02  9.30366927E+00 -2.63470076E-01  7.30752042E+00
  2    2    2      O    8   --   1.25316320E+02  9.40759894E+00 -5.90124756E-01  7.41470747E+00
  3    3    3      O    8   --   1.25547700E+02  9.40443308E+00 -5.48887020E-01  7.41422761E+00
  4    4    4      O    8   --   1.32030718E+02  9.41564402E+00  5.86948090E-02  7.42313785E+00
  5    5    5      O    8   --   1.06025568E+02  9.43841688E+00  1.58861821E-01  7.43189744E+00
  6    6    6      O    8   --   1.12506248E+02  9.20162295E+00  2.41672010E-01  7.21162949E+00
  7    7    7      O    8   --   1.61991501E+02  9.22076864E+00  3.94740860E-01  7.23023128E+00
  8    8    8      O    8   --   1.17317140E+02  9.15392506E+00  3.28106940E-01  7.15969795E+00
  9    9    9      O    8   --   1.12647121E+02  9.19981233E+00  2.93036525E-01  7.21093631E+00
  10   10   10     O    8   --   1.31835169E+02  9.42529634E+00  5.01804369E-02  7.42331173E+00
  11   11   11     O    8   --   1.20169103E+02  9.44534931E+00 -7.10829086E-02  7.44798752E+00
  12   12   12     O    8   --   1.18003454E+02  9.45827371E+00 -5.43146842E-01  7.42342032E+00
  13   13   13     O    8   --   1.22507977E+02  9.51079458E+00 -1.77728294E-01  7.45082084E+00
  14   14   14     O    8   --   1.22452146E+02  9.50799791E+00 -1.29963718E-01  7.45077483E+00
  15   15   15     O    8   --   1.20101309E+02  9.44735293E+00 -6.76133228E-02  7.44785398E+00
  16   16   16     Na   11  --   5.72248849E+01  1.01201527E+01  4.02632366E-02  6.16193723E+00
  17   17   17     Na   11  --   6.65119328E+01  1.01308366E+01  1.08172099E-01  6.16850195E+00
  18   18   18     Na   11  --   5.56946872E+01  1.01081287E+01 -1.02632074E-01  6.14871350E+00
  19   19   19     Na   11  --   5.71742825E+01  1.03160689E+01  6.75685425E-02  6.15490409E+00
  20   20   20     Na   11  --   6.28834174E+01  1.02398177E+01  2.79176765E-01  6.14627965E+00
  21   21   21     Na   11  --   5.65753733E+01  1.01085731E+01 -5.46599425E-02  6.15925971E+00
  22   22   22     Na   11  --   5.66121125E+01  1.01071738E+01 -5.43916811E-02  6.15921038E+00
  23   23   23     Na   11  --   5.72557515E+01  1.03777868E+01 -6.44382399E-02  6.15468387E+00
  24   24   24     Na   11  --   6.62203324E+01  1.00736840E+01 -6.22560273E-02  6.12983970E+00
  25   25   25     Na   11  --   5.57028052E+01  1.01223240E+01 -9.58211513E-02  6.14873920E+00
  26   26   26     Na   11  --   5.73301452E+01  1.00732497E+01 -7.19770323E-02  6.15840819E+00
  27   27   27     Na   11  --   6.55903642E+01  1.01346073E+01 -1.13609856E-01  6.16010764E+00
  28   28   28     Na   11  --   6.29716504E+01  1.02356929E+01  2.26939091E-01  6.14614564E+00
  29   29   29     Na   11  --   6.55245413E+01  1.01022184E+01 -3.93077264E-02  6.16024321E+00
  30   30   30     Na   11  --   6.64011810E+01  1.01333103E+01  1.54598134E-01  6.16868530E+00
  31   31   31     V    23  --   5.32322568E+01  2.02237841E+01  2.69707874E-02  1.08417852E+01
  32   32   32     Sb   51  --   6.58826601E+01  4.63898960E+01  1.30293223E-01  1.21202403E+01
  33   33   33     Ta   73  --   7.90452931E+01  6.79515210E+01  4.91835389E-01  1.02641604E+01
------------------------------------------------------------------------------------------------
  Sum                            2.95165939E+03  4.27489782E+02 -7.55362439E-12  2.36000000E+02
```

critic2 took 4.4 s, reading the grids included, with 16 threads (Intel(R) Xeon(R) Processor).

The basins hold 236.000 of the cell's 236 valence electrons, and fill 437.39 of its 437.39 Å³. An atom's charge is the valence count that the calculation gives it, less the electrons N in its basin. Its radius is that of a sphere of the basin's volume.

| Site | Atoms | Fractional position | Valence | N | Charge (e) | Volume (Å³) | Radius (Å) |
| --- | --- | --- | --- | --- | --- | --- | --- |
| Na1 | 1 | 0.786 0.838 0.858 | 7 | 6.162 | +0.838 | 8.48 | 1.27 |
| Na2 | 2 | 0.168 0.818 0.505 | 7 | 6.169 | +0.831 | 9.85 | 1.33 |
| Na3 | 2 | 0.447 0.161 0.816 | 7 | 6.149 | +0.851 | 8.25 | 1.25 |
| Na4 | 2 | 0.294 0.493 0.160 | 7 | 6.155 | +0.845 | 8.48 | 1.26 |
| Na5 | 2 | 0.797 0.133 0.532 | 7 | 6.146 | +0.854 | 9.32 | 1.31 |
| Na6 | 2 | 0.970 0.142 0.823 | 7 | 6.159 | +0.841 | 8.39 | 1.26 |
| Na7 | 1 | 0.095 0.149 0.169 | 7 | 6.130 | +0.870 | 9.81 | 1.33 |
| Na8 | 1 | 0.450 0.509 0.529 | 7 | 6.158 | +0.842 | 8.50 | 1.27 |
| Na9 | 2 | 0.618 0.482 0.842 | 7 | 6.160 | +0.840 | 9.71 | 1.32 |
| Ta | 1 | 0.971 0.462 0.482 | 13 | 10.264 | +2.736 | 11.71 | 1.41 |
| V | 1 | 0.558 0.131 0.151 | 13 | 10.842 | +2.158 | 7.89 | 1.23 |
| Sb | 1 | 0.300 0.816 0.836 | 15 | 12.120 | +2.880 | 9.76 | 1.33 |
| O1 | 1 | 0.048 0.329 0.349 | 6 | 7.308 | -1.308 | 17.10 | 1.60 |
| O2 | 2 | 0.744 0.347 0.650 | 6 | 7.414 | -1.414 | 18.59 | 1.64 |
| O3 | 2 | 0.164 0.356 0.656 | 6 | 7.423 | -1.423 | 19.55 | 1.67 |
| O4 | 1 | 0.386 0.673 0.693 | 6 | 7.432 | -1.432 | 15.71 | 1.55 |
| O5 | 2 | 0.395 0.289 0.025 | 6 | 7.211 | -1.211 | 16.68 | 1.59 |
| O6 | 1 | 0.723 0.210 0.230 | 6 | 7.230 | -1.230 | 24.00 | 1.79 |
| O7 | 1 | 0.704 0.016 0.036 | 6 | 7.160 | -1.160 | 17.38 | 1.61 |
| O8 | 2 | 0.073 0.664 0.977 | 6 | 7.448 | -1.448 | 17.80 | 1.62 |
| O9 | 1 | 0.222 0.961 0.981 | 6 | 7.423 | -1.423 | 17.49 | 1.61 |
| O10 | 2 | 0.528 0.966 0.686 | 6 | 7.451 | -1.451 | 18.15 | 1.63 |

For an error bar the charges were found again in r²SCAN with lighter settings: 500 eV, a 2×2×2 mesh, a grid of 90×120×120 points and no rVV10.

```
* Integrated atomic properties
# Integrable properties 1 to 4
# Id   cp   ncp   Name  Z   mult     Volume            Pop             Lap          electrons
  1    1    1      O    8   --   1.15048647E+02  9.28157097E+00  8.23067681E-01  7.30531218E+00
  2    2    2      O    8   --   1.25103042E+02  9.45479703E+00  3.39155056E-03  7.41428974E+00
  3    3    3      O    8   --   1.25332685E+02  9.44273858E+00  3.42778424E-01  7.41371841E+00
  4    4    4      O    8   --   1.31522794E+02  9.40369341E+00 -1.73822895E-01  7.42198872E+00
  5    5    5      O    8   --   1.05860866E+02  9.43393960E+00 -1.21473828E+00  7.43118023E+00
  6    6    6      O    8   --   1.12248116E+02  9.18335969E+00  1.00236991E+00  7.20625448E+00
  7    7    7      O    8   --   1.61592520E+02  9.25060658E+00  5.02395606E-01  7.22492962E+00
  8    8    8      O    8   --   1.17133596E+02  9.12629799E+00 -1.25507337E+00  7.15440629E+00
  9    9    9      O    8   --   1.12376837E+02  9.18640466E+00  2.28635524E-01  7.20552263E+00
  10   10   10     O    8   --   1.31331908E+02  9.49602181E+00 -4.69153498E-01  7.42209858E+00
  11   11   11     O    8   --   1.19897025E+02  9.42456825E+00  2.94328450E-01  7.44826141E+00
  12   12   12     O    8   --   1.17711613E+02  9.44873881E+00 -4.52112754E-01  7.42270721E+00
  13   13   13     O    8   --   1.22238276E+02  9.43624833E+00 -5.44523415E-01  7.45165003E+00
  14   14   14     O    8   --   1.22185297E+02  9.42854079E+00 -5.34337053E-02  7.45089493E+00
  15   15   15     O    8   --   1.19809059E+02  9.44607333E+00  2.15989708E-01  7.44792407E+00
  16   16   16     Na   11  --   5.76360919E+01  1.00753556E+01 -1.92033886E-01  6.16329352E+00
  17   17   17     Na   11  --   6.66100529E+01  1.01848699E+01  3.57663855E-01  6.16795902E+00
  18   18   18     Na   11  --   5.57879872E+01  1.02137052E+01 -7.62219353E-02  6.14864256E+00
  19   19   19     Na   11  --   5.73516224E+01  1.00664790E+01  7.98089325E-02  6.15519728E+00
  20   20   20     Na   11  --   6.30291699E+01  1.01373478E+01  2.02476135E-01  6.14586648E+00
  21   21   21     Na   11  --   5.68102119E+01  1.01923903E+01  6.76192256E-02  6.15984959E+00
  22   22   22     Na   11  --   5.68445496E+01  1.00047886E+01 -4.23546344E-02  6.15980802E+00
  23   23   23     Na   11  --   5.74403467E+01  1.00019548E+01  9.45450846E-02  6.15503646E+00
  24   24   24     Na   11  --   6.65734983E+01  1.00500918E+01 -1.02393015E-01  6.12987984E+00
  25   25   25     Na   11  --   5.57972828E+01  1.00387484E+01  1.05514102E-01  6.14871667E+00
  26   26   26     Na   11  --   5.77388729E+01  1.00194253E+01 -7.82635263E-01  6.15929404E+00
  27   27   27     Na   11  --   6.58128908E+01  1.01472914E+01 -3.47321865E-01  6.15991287E+00
  28   28   28     Na   11  --   6.31243353E+01  9.97973690E+00 -3.14810056E-01  6.14579240E+00
  29   29   29     Na   11  --   6.57446452E+01  1.00816838E+01 -2.79809388E-01  6.16001063E+00
  30   30   30     Na   11  --   6.65050441E+01  1.01698873E+01 -2.62352896E-01  6.16815775E+00
  31   31   31     V    23  --   5.35483671E+01  2.14583971E+01  3.40552507E-02  1.08599752E+01
  32   32   32     Sb   51  --   6.60761136E+01  4.80542290E+01  2.56385943E+00  1.21216731E+01
  33   33   33     Ta   73  --   7.98360210E+01  6.52974687E+01 -3.55708017E-01  1.02697936E+01
------------------------------------------------------------------------------------------------
  Sum                            2.95165939E+03  4.26617451E+02 -2.17087459E-12  2.35999998E+02
```

critic2 took 1.9 s, reading the grids included, with 16 threads (AMD EPYC).

Then they were found with those settings in the hybrid HSE06.

```
       N       E                     dE             d eps       ncg     rms          rms(c)
DAV:   1    -0.221150643561E+03   -0.22115E+03   -0.31649E+00  3075   0.134E+01    0.111E+02
DAV:   2    -0.221129027285E+03    0.21616E-01   -0.33309E-01  3675   0.431E+00    0.106E+02
DAV:   3    -0.221135624772E+03   -0.65975E-02   -0.50833E-02  3885   0.159E+00    0.988E+01
DAV:   4    -0.221132348319E+03    0.32765E-02   -0.97485E-03  3270   0.702E-01    0.800E+01
DAV:   5    -0.221132899232E+03   -0.55091E-03   -0.58695E-03  3435   0.508E-01    0.659E+01
DAV:   6    -0.221133260968E+03   -0.36174E-03   -0.10423E-03  1980   0.293E-01    0.518E+01
DAV:   7    -0.221133553443E+03   -0.29247E-03   -0.75201E-04  1785   0.270E-01    0.411E+01
DAV:   8    -0.221133801302E+03   -0.24786E-03   -0.49047E-04  1650   0.228E-01    0.321E+01
DAV:   9    -0.221133986037E+03   -0.18474E-03   -0.51826E-04  1755   0.219E-01    0.263E+01
DAV:  10    -0.221134117297E+03   -0.13126E-03   -0.25497E-04  1530   0.196E-01    0.204E+01
DAV:  11    -0.221134213524E+03   -0.96227E-04   -0.26158E-04  1545   0.191E-01    0.163E+01
DAV:  12    -0.221134287179E+03   -0.73655E-04   -0.23888E-04  1515   0.177E-01    0.132E+01
DAV:  13    -0.221134341303E+03   -0.54123E-04   -0.16197E-04  1335   0.177E-01    0.104E+01
DAV:  14    -0.221134383884E+03   -0.42581E-04   -0.17929E-04  1305   0.160E-01
   1 F= -.22113438E+03 E0= -.22113438E+03  d E =-.115814E-50
```

```
* Integrated atomic properties
# Integrable properties 1 to 4
# Id   cp   ncp   Name  Z   mult     Volume            Pop             Lap          electrons
  1    1    1      O    8   --   1.14958257E+02  9.29198259E+00  7.87052276E-01  7.31558923E+00
  2    2    2      O    8   --   1.24936536E+02  9.46395960E+00 -1.23294704E-02  7.42333735E+00
  3    3    3      O    8   --   1.25162100E+02  9.45189713E+00  3.29379939E-01  7.42276076E+00
  4    4    4      O    8   --   1.31282499E+02  9.41213643E+00 -1.46247388E-01  7.43034347E+00
  5    5    5      O    8   --   1.05347060E+02  9.43679154E+00 -1.10275710E+00  7.43353349E+00
  6    6    6      O    8   --   1.12093834E+02  9.19609719E+00  1.00484029E+00  7.21923544E+00
  7    7    7      O    8   --   1.61731368E+02  9.26270567E+00  5.34749068E-01  7.23791369E+00
  8    8    8      O    8   --   1.17056532E+02  9.13782774E+00 -1.33415735E+00  7.16650952E+00
  9    9    9      O    8   --   1.12228331E+02  9.19914558E+00  2.35674264E-01  7.21851040E+00
  10   10   10     O    8   --   1.31088879E+02  9.50441503E+00 -4.11066679E-01  7.43043746E+00
  11   11   11     O    8   --   1.19548934E+02  9.42874830E+00  2.95940589E-01  7.45198600E+00
  12   12   12     O    8   --   1.17518308E+02  9.45410189E+00 -6.49580779E-01  7.42770138E+00
  13   13   13     O    8   --   1.21866415E+02  9.44039052E+00 -4.58493912E-01  7.45539766E+00
  14   14   14     O    8   --   1.21804557E+02  9.43268385E+00 -3.01387408E-03  7.45463763E+00
  15   15   15     O    8   --   1.19485796E+02  9.45024239E+00  2.20453335E-01  7.45164945E+00
  16   16   16     Na   11  --   5.79170633E+01  1.00755629E+01 -3.63400133E-01  6.16335061E+00
  17   17   17     Na   11  --   6.70609881E+01  1.01842999E+01  3.43120310E-01  6.16751830E+00
  18   18   18     Na   11  --   5.59686838E+01  1.02139853E+01 -6.01204781E-02  6.14894887E+00
  19   19   19     Na   11  --   5.75673149E+01  1.00673210E+01  6.72931768E-02  6.15598331E+00
  20   20   20     Na   11  --   6.32965209E+01  1.01377665E+01  2.20118022E-01  6.14631626E+00
  21   21   21     Na   11  --   5.69990855E+01  1.01928385E+01  7.39192880E-02  6.16028505E+00
  22   22   22     Na   11  --   5.70343624E+01  1.00052076E+01 -3.95730852E-02  6.16021912E+00
  23   23   23     Na   11  --   5.76536609E+01  1.00027415E+01  1.02421082E-01  6.15577339E+00
  24   24   24     Na   11  --   6.69828568E+01  1.00498426E+01 -8.40223869E-02  6.13006259E+00
  25   25   25     Na   11  --   5.59761701E+01  1.00389776E+01  1.20825227E-01  6.14897564E+00
  26   26   26     Na   11  --   5.79938969E+01  1.00201100E+01 -7.51541871E-01  6.15991161E+00
  27   27   27     Na   11  --   6.62457236E+01  1.01468911E+01 -3.27161967E-01  6.15969021E+00
  28   28   28     Na   11  --   6.33854606E+01  9.98007073E+00 -3.12526708E-01  6.14616146E+00
  29   29   29     Na   11  --   6.61820955E+01  1.00813271E+01 -2.66356938E-01  6.15983126E+00
  30   30   30     Na   11  --   6.69497011E+01  1.01693182E+01 -2.45959898E-01  6.16771627E+00
  31   31   31     V    23  --   5.32534317E+01  2.13991674E+01  6.76406583E-02  1.08002044E+01
  32   32   32     Sb   51  --   6.57983561E+01  4.80390289E+01  2.50718970E+00  1.21065095E+01
  33   33   33     Ta   73  --   7.87877810E+01  6.52499313E+01 -3.70561283E-01  1.02225665E+01
  34    --   --    ??   --  --   1.94960140E-01  1.95135016E-04  1.22019320E-02  1.98718923E-04
  35    --   --    ??   --  --   3.01868345E-01  2.25327124E-04  1.60521446E-02  2.31658642E-04
------------------------------------------------------------------------------------------------
  Sum                            2.95165939E+03  4.26617934E+02 -4.46835277E-12  2.35999998E+02
```

The error bar is the root of the sum of the squares of the two changes in each element's mean. It covers the settings and the choice between these two functionals, and not the choice of how to divide space.

| Element | First run (e) | Lighter settings (e) | HSE06 (e) | ± |
| --- | --- | --- | --- | --- |
| Na | +0.845 | +0.845 | +0.845 | 0.000 |
| Ta | +2.736 | +2.730 | +2.777 | 0.048 |
| V | +2.158 | +2.140 | +2.200 | 0.063 |
| Sb | +2.880 | +2.878 | +2.893 | 0.015 |
| O | -1.363 | -1.361 | -1.369 | 0.008 |

Hirshfeld's rule divides space otherwise. It shares the density at each point among the atoms in proportion to their free, neutral densities, and usually gives smaller charges. Here it was applied to the smooth valence density of the first run.

```
* Integrated atomic properties
# Integrable properties 1 to 4
# Id   cp   ncp   Name  Z   mult     Volume            Pop             Lap          electrons
  1    1    1      O    8   --   6.28107293E+01  8.35567439E+00 -2.31594729E+00  6.35272764E+00
  2    2    2      O    8   --   6.36598125E+01  8.41706768E+00 -2.37421381E+00  6.42100957E+00
  3    3    3      O    8   --   6.36915328E+01  8.41380422E+00 -2.37398449E+00  6.42039581E+00
  4    4    4      O    8   --   6.36606214E+01  8.41528188E+00 -2.37114668E+00  6.41954422E+00
  5    5    5      O    8   --   5.95531971E+01  8.45843926E+00 -2.31190446E+00  6.45090674E+00
  6    6    6      O    8   --   6.24683843E+01  8.33323205E+00 -2.15189460E+00  6.34600024E+00
  7    7    7      O    8   --   7.00176880E+01  8.33531014E+00 -2.14301385E+00  6.34696720E+00
  8    8    8      O    8   --   6.37311495E+01  8.30029742E+00 -2.14546485E+00  6.30856648E+00
  9    9    9      O    8   --   6.25160469E+01  8.33171536E+00 -2.15179715E+00  6.34559664E+00
  10   10   10     O    8   --   6.36487934E+01  8.42520111E+00 -2.37125073E+00  6.42000782E+00
  11   11   11     O    8   --   6.24966613E+01  8.44631949E+00 -2.36316753E+00  6.44827034E+00
  12   12   12     O    8   --   6.35470114E+01  8.46158223E+00 -2.40914291E+00  6.42532546E+00
  13   13   13     O    8   --   6.33557475E+01  8.51129442E+00 -2.36583397E+00  6.45065395E+00
  14   14   14     O    8   --   6.33470023E+01  8.50869693E+00 -2.36516592E+00  6.45081490E+00
  15   15   15     O    8   --   6.24908406E+01  8.44840089E+00 -2.36341583E+00  6.44820332E+00
  16   16   16     Na   11  --   1.01747875E+02  1.07124625E+01  1.45645821E+00  6.75071732E+00
  17   17   17     Na   11  --   1.08956577E+02  1.06694607E+01  1.30989130E+00  6.70363631E+00
  18   18   18     Na   11  --   9.79209152E+01  1.06974335E+01  1.47330314E+00  6.73610295E+00
  19   19   19     Na   11  --   9.92780804E+01  1.08962558E+01  1.38498883E+00  6.73099974E+00
  20   20   20     Na   11  --   1.10431382E+02  1.07918446E+01  1.36754998E+00  6.69539290E+00
  21   21   21     Na   11  --   9.89605412E+01  1.06973817E+01  1.43699852E+00  6.74405042E+00
  22   22   22     Na   11  --   9.90138613E+01  1.06958907E+01  1.43666334E+00  6.74391165E+00
  23   23   23     Na   11  --   9.93618757E+01  1.09576641E+01  1.38345971E+00  6.73048378E+00
  24   24   24     Na   11  --   1.13228296E+02  1.06016635E+01  1.29443337E+00  6.65799357E+00
  25   25   25     Na   11  --   9.79418715E+01  1.07116110E+01  1.47280741E+00  6.73610248E+00
  26   26   26     Na   11  --   1.01345319E+02  1.06547836E+01  1.41345113E+00  6.73513485E+00
  27   27   27     Na   11  --   1.08853415E+02  1.06779710E+01  1.28895871E+00  6.70061614E+00
  28   28   28     Na   11  --   1.10516028E+02  1.07872668E+01  1.36604728E+00  6.69481649E+00
  29   29   29     Na   11  --   1.08805968E+02  1.06458185E+01  1.28966869E+00  6.70098842E+00
  30   30   30     Na   11  --   1.08838812E+02  1.06722180E+01  1.31034630E+00  6.70409929E+00
  31   31   31     V    23  --   1.37598519E+02  2.18395314E+01  3.84279781E+00  1.24442887E+01
  32   32   32     Sb   51  --   1.35624204E+02  4.85909068E+01  5.16433236E+00  1.43508911E+01
  33   33   33     Ta   73  --   1.62240628E+02  7.00273004E+01  4.88518798E+00  1.23847838E+01
------------------------------------------------------------------------------------------------
  Sum                            2.95165939E+03  4.27489782E+02  8.48974224E-11  2.36000000E+02
```

critic2 took 20.4 s, reading the grids included, with 16 threads (Intel(R) Xeon(R) Processor).

| Element | Valence | Mean N | Hirshfeld charge (e) | Bader charge (e) |
| --- | --- | --- | --- | --- |
| Na | 7 | 6.718 | +0.282 | +0.845 |
| Ta | 13 | 12.385 | +0.615 | +2.736 |
| V | 13 | 12.444 | +0.556 | +2.158 |
| Sb | 15 | 14.351 | +0.649 | +2.880 |
| O | 6 | 6.404 | -0.404 | -1.363 |

The nominal charges are oxidation states that were assumed with the composition, and not calculated, so they need not be this structure's. Against them the mean Bader charges are Na +0.84 for +1 (84%), Ta +2.74 for +5 (55%), V +2.16 for +5 (43%), Sb +2.88 for +5 (58%) and O -1.36 for -2 (68%).

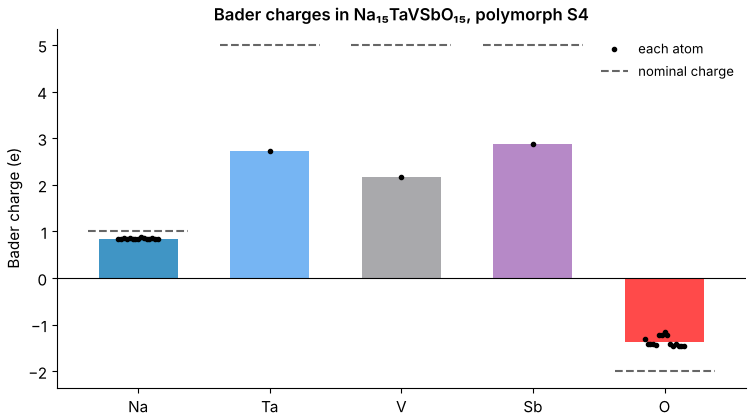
The Bader charge of each atom (dots) and each element's mean (bars), with the assumed nominal charges (dashed).

Neighbours are pairs with no third atom in the sphere that they span, and within 1.2 times either atom's nearest distance, with each distance scaled by the two covalent radii. A contact with under a fifth of the density of the densest one between the same elements is left out, as is one whose line dips twice. Along each pair's straight line the density of all electrons was interpolated, and its least value found. That lies close to the bond critical point of an unbent bond. It is low where closed shells touch, and higher where electrons are shared. Its place divides the distance into two radii.

| Pair | Distance (Å) | In the cell | Least density (e/Å³) | First radius (Å) | Second radius (Å) |
| --- | --- | --- | --- | --- | --- |
| V–O7 | 1.695 | 1 | 1.424 | 0.86 | 0.83 |
| V–O5 | 1.722 | 2 | 1.322 | 0.88 | 0.84 |
| V–O6 | 1.724 | 1 | 1.327 | 0.88 | 0.84 |
| Ta–O1 | 1.863 | 1 | 1.220 | 0.99 | 0.88 |
| Ta–O2 | 1.975 | 1 | 0.930 | 1.05 | 0.93 |
| Ta–O3 | 1.976 | 2 | 0.929 | 1.05 | 0.93 |
| Ta–O2 | 1.977 | 1 | 0.926 | 1.03 | 0.95 |
| Sb–O4 | 2.005 | 1 | 0.812 | 1.02 | 0.98 |
| Sb–O9 | 2.027 | 1 | 0.769 | 1.03 | 0.99 |
| Sb–O8 | 2.056 | 1 | 0.721 | 1.05 | 1.01 |
| Sb–O8 | 2.057 | 1 | 0.720 | 1.05 | 1.01 |
| Sb–O10 | 2.066 | 1 | 0.711 | 1.05 | 1.01 |
| Sb–O10 | 2.067 | 1 | 0.711 | 1.05 | 1.01 |
| Na2–O4 | 2.207 | 2 | 0.211 | 0.99 | 1.21 |
| Na9–O4 | 2.209 | 1 | 0.208 | 0.99 | 1.21 |
| Na9–O4 | 2.210 | 1 | 0.208 | 0.99 | 1.22 |
| Na2–O8 | 2.233 | 2 | 0.198 | 1.00 | 1.23 |
| Na4–O8 | 2.251 | 1 | 0.189 | 1.01 | 1.24 |
| Na4–O8 | 2.252 | 1 | 0.188 | 1.01 | 1.24 |
| Na4–O10 | 2.253 | 1 | 0.189 | 1.01 | 1.24 |
| Na2–O3 | 2.254 | 2 | 0.182 | 1.01 | 1.24 |
| Na4–O10 | 2.255 | 1 | 0.188 | 1.01 | 1.24 |
| Na6–O8 | 2.277 | 2 | 0.178 | 1.02 | 1.25 |
| Na8–O4 | 2.284 | 1 | 0.159 | 1.03 | 1.26 |
| Na1–O10 | 2.286 | 1 | 0.172 | 1.03 | 1.26 |
| Na1–O10 | 2.288 | 1 | 0.171 | 1.03 | 1.26 |
| Na6–O9 | 2.291 | 1 | 0.171 | 1.03 | 1.26 |
| Na3–O10 | 2.291 | 1 | 0.172 | 1.03 | 1.26 |
| Na1–O8 | 2.292 | 1 | 0.170 | 1.03 | 1.26 |
| Na6–O9 | 2.292 | 1 | 0.171 | 1.03 | 1.26 |
| Na1–O8 | 2.293 | 1 | 0.170 | 1.03 | 1.26 |
| Na3–O10 | 2.293 | 1 | 0.171 | 1.03 | 1.26 |
| Na9–O10 | 2.297 | 1 | 0.171 | 1.03 | 1.26 |
| Na8–O2 | 2.299 | 1 | 0.162 | 1.03 | 1.26 |
| Na9–O10 | 2.299 | 1 | 0.170 | 1.03 | 1.26 |
| Na8–O2 | 2.300 | 1 | 0.162 | 1.03 | 1.26 |
| Na6–O3 | 2.309 | 1 | 0.159 | 1.04 | 1.27 |
| Na6–O3 | 2.310 | 1 | 0.159 | 1.04 | 1.27 |
| Na9–O2 | 2.314 | 2 | 0.157 | 1.04 | 1.27 |
| Na4–O1 | 2.319 | 1 | 0.152 | 1.04 | 1.28 |
| Na4–O1 | 2.320 | 1 | 0.152 | 1.04 | 1.28 |
| Na6–O2 | 2.327 | 1 | 0.153 | 1.05 | 1.28 |
| Na8–O3 | 2.327 | 1 | 0.153 | 1.05 | 1.28 |
| Na6–O2 | 2.328 | 1 | 0.153 | 1.05 | 1.28 |
| Na8–O3 | 2.328 | 1 | 0.153 | 1.05 | 1.28 |
| Na3–O9 | 2.336 | 1 | 0.153 | 1.05 | 1.28 |
| Na3–O9 | 2.338 | 1 | 0.152 | 1.05 | 1.29 |
| Na9–O5 | 2.338 | 1 | 0.141 | 1.05 | 1.29 |
| Na9–O5 | 2.339 | 1 | 0.140 | 1.05 | 1.29 |
| Na7–O6 | 2.340 | 1 | 0.139 | 1.05 | 1.29 |
| Na5–O10 | 2.347 | 1 | 0.140 | 1.06 | 1.29 |
| Na5–O10 | 2.349 | 1 | 0.139 | 1.06 | 1.29 |
| Na2–O5 | 2.356 | 1 | 0.130 | 1.06 | 1.30 |
| Na6–O7 | 2.357 | 1 | 0.130 | 1.06 | 1.30 |
| Na6–O7 | 2.358 | 1 | 0.130 | 1.06 | 1.30 |
| Na2–O5 | 2.362 | 1 | 0.128 | 1.06 | 1.30 |
| Na7–O5 | 2.363 | 1 | 0.136 | 1.06 | 1.30 |
| Na7–O5 | 2.364 | 1 | 0.136 | 1.06 | 1.30 |
| Na5–O8 | 2.371 | 1 | 0.132 | 1.07 | 1.30 |
| Na5–O8 | 2.373 | 1 | 0.131 | 1.07 | 1.31 |
| Na5–O2 | 2.378 | 1 | 0.138 | 1.07 | 1.31 |
| Na5–O2 | 2.380 | 1 | 0.138 | 1.05 | 1.33 |
| Na4–O5 | 2.390 | 1 | 0.123 | 1.08 | 1.31 |
| Na4–O5 | 2.391 | 1 | 0.122 | 1.08 | 1.32 |
| Na3–O5 | 2.400 | 1 | 0.123 | 1.08 | 1.32 |
| Na3–O5 | 2.404 | 1 | 0.121 | 1.08 | 1.32 |
| Na5–O1 | 2.470 | 1 | 0.108 | 1.09 | 1.38 |
| Na5–O1 | 2.473 | 1 | 0.107 | 1.09 | 1.38 |
| Na3–O3 | 2.479 | 1 | 0.104 | 1.09 | 1.39 |
| Na3–O3 | 2.485 | 1 | 0.103 | 1.09 | 1.39 |
| Na1–O7 | 2.495 | 1 | 0.091 | 1.12 | 1.37 |
| Na7–O1 | 2.529 | 1 | 0.086 | 1.11 | 1.42 |
| Na4–O3 | 2.538 | 1 | 0.098 | 1.12 | 1.42 |
| Na4–O3 | 2.541 | 1 | 0.097 | 1.12 | 1.42 |
| Na7–O9 | 2.633 | 1 | 0.073 | 1.16 | 1.47 |
| Na2–Na9 | 2.882 | 1 | 0.045 | 1.44 | 1.44 |
| Na2–Na9 | 2.883 | 1 | 0.046 | 1.44 | 1.44 |
| Na2–Na8 | 2.894 | 1 | 0.045 | 1.48 | 1.42 |
| Na2–Na8 | 2.895 | 1 | 0.045 | 1.48 | 1.42 |
| Na5–Na6 | 2.980 | 1 | 0.040 | 1.46 | 1.52 |
| Na5–Na6 | 2.983 | 1 | 0.040 | 1.46 | 1.52 |
| Na1–Na6 | 2.986 | 1 | 0.037 | 1.49 | 1.49 |
| Na1–Na6 | 2.988 | 1 | 0.037 | 1.49 | 1.49 |
| Na8–Na9 | 3.020 | 1 | 0.047 | 1.45 | 1.57 |
| Na8–Na9 | 3.022 | 1 | 0.047 | 1.45 | 1.57 |
| Na1–Na5 | 3.045 | 1 | 0.042 | 1.58 | 1.46 |
| Na1–Na5 | 3.046 | 1 | 0.042 | 1.58 | 1.46 |
| Na3–Na4 | 3.046 | 2 | 0.041 | 1.52 | 1.52 |
| Na3–Na5 | 3.053 | 1 | 0.035 | 1.53 | 1.53 |
| Na3–Na5 | 3.054 | 1 | 0.035 | 1.53 | 1.53 |
| Na4–Na6 | 3.072 | 1 | 0.045 | 1.54 | 1.54 |
| Na4–Na6 | 3.074 | 1 | 0.045 | 1.54 | 1.54 |
| Na3–Na6 | 3.074 | 1 | 0.040 | 1.48 | 1.60 |
| Na2–Na4 | 3.075 | 1 | 0.048 | 1.57 | 1.51 |
| Na3–Na6 | 3.079 | 1 | 0.040 | 1.48 | 1.60 |
| Na2–Na3 | 3.080 | 1 | 0.033 | 1.60 | 1.48 |
| Na2–Na3 | 3.083 | 1 | 0.033 | 1.60 | 1.48 |
| Na2–Na4 | 3.087 | 1 | 0.048 | 1.57 | 1.51 |
| Na3–Na8 | 3.137 | 1 | 0.032 | 1.47 | 1.66 |
| Na4–Na9 | 3.138 | 1 | 0.047 | 1.57 | 1.57 |
| Na4–Na9 | 3.141 | 1 | 0.047 | 1.57 | 1.57 |
| Na3–Na8 | 3.143 | 1 | 0.032 | 1.48 | 1.67 |
| Na1–Na3 | 3.153 | 1 | 0.040 | 1.58 | 1.58 |
| Na1–Na3 | 3.157 | 1 | 0.040 | 1.58 | 1.58 |
| Na4–Na5 | 3.179 | 1 | 0.043 | 1.75 | 1.43 |
| Na4–Na5 | 3.180 | 1 | 0.043 | 1.75 | 1.43 |
| Na5–Na9 | 3.231 | 1 | 0.035 | 1.49 | 1.74 |
| Na5–Na9 | 3.234 | 1 | 0.035 | 1.49 | 1.75 |
| Na4–Na5 | 3.237 | 1 | 0.037 | 1.78 | 1.46 |
| Na4–Na5 | 3.239 | 1 | 0.037 | 1.78 | 1.46 |
| Na3–Na9 | 3.275 | 1 | 0.034 | 1.47 | 1.80 |
| Na6–Na7 | 3.277 | 1 | 0.022 | 1.77 | 1.51 |
| Na6–Na7 | 3.278 | 1 | 0.022 | 1.77 | 1.51 |
| Na3–Na9 | 3.278 | 1 | 0.034 | 1.48 | 1.80 |
| Na2–Na7 | 3.288 | 1 | 0.025 | 1.68 | 1.61 |
| Na2–Na7 | 3.298 | 1 | 0.025 | 1.68 | 1.62 |
| Na5–Na7 | 3.326 | 1 | 0.025 | 1.60 | 1.73 |
| Na5–Na7 | 3.327 | 1 | 0.025 | 1.60 | 1.73 |
| Na3–Na6 | 3.339 | 1 | 0.029 | 1.50 | 1.84 |
| Na3–Na6 | 3.343 | 1 | 0.029 | 1.50 | 1.84 |

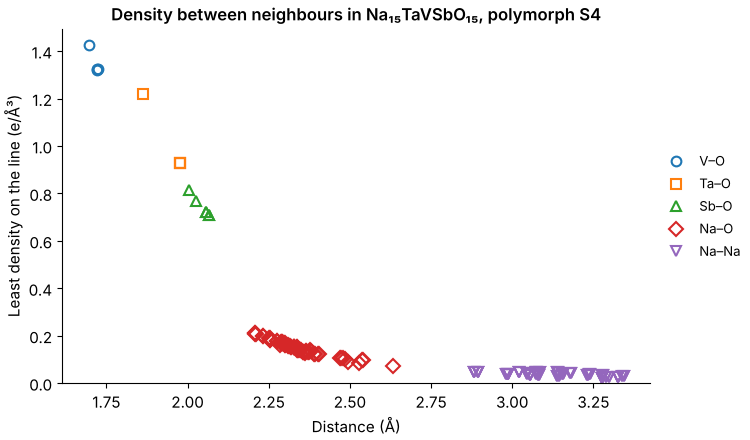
The least electron density on the straight line between each pair of neighbours, against their distance.

This is the density in e/Å³ along the densest contact of each pair of elements, against the share of the way from the first atom to the second.

| Share | V–O, 1.70 Å | Ta–O, 1.86 Å | Sb–O, 2.01 Å | Na–O, 2.21 Å | Na–Na, 3.09 Å |
| --- | --- | --- | --- | --- | --- |
| 0.15 | 21.4 | 121 | 36.4 | 12.8 | 4.71 |
| 0.20 | 12.6 | 36.4 | 23.8 | 5.56 | 1.39 |
| 0.25 | 9.33 | 14.3 | 12.5 | 2.32 | 0.431 |
| 0.30 | 6.08 | 7.42 | 5.74 | 0.988 | 0.154 |
| 0.35 | 3.73 | 4.2 | 2.67 | 0.454 | 0.0742 |
| 0.40 | 2.35 | 2.48 | 1.41 | 0.257 | 0.0538 |
| 0.45 | 1.67 | 1.62 | 0.942 | 0.211 | 0.0493 |
| 0.50 | 1.43 | 1.27 | 0.815 | 0.249 | 0.0482 |
| 0.55 | 1.5 | 1.24 | 0.865 | 0.357 | 0.0487 |
| 0.60 | 1.81 | 1.45 | 1.06 | 0.553 | 0.0527 |
| 0.65 | 2.36 | 1.9 | 1.44 | 0.895 | 0.0728 |
| 0.70 | 3.2 | 2.61 | 2.05 | 1.48 | 0.152 |
| 0.75 | 4.34 | 3.68 | 2.98 | 2.45 | 0.428 |
| 0.80 | 5.75 | 5.09 | 4.31 | 3.97 | 1.39 |
| 0.85 | 7.81 | 6.9 | 5.99 | 6.04 | 4.69 |

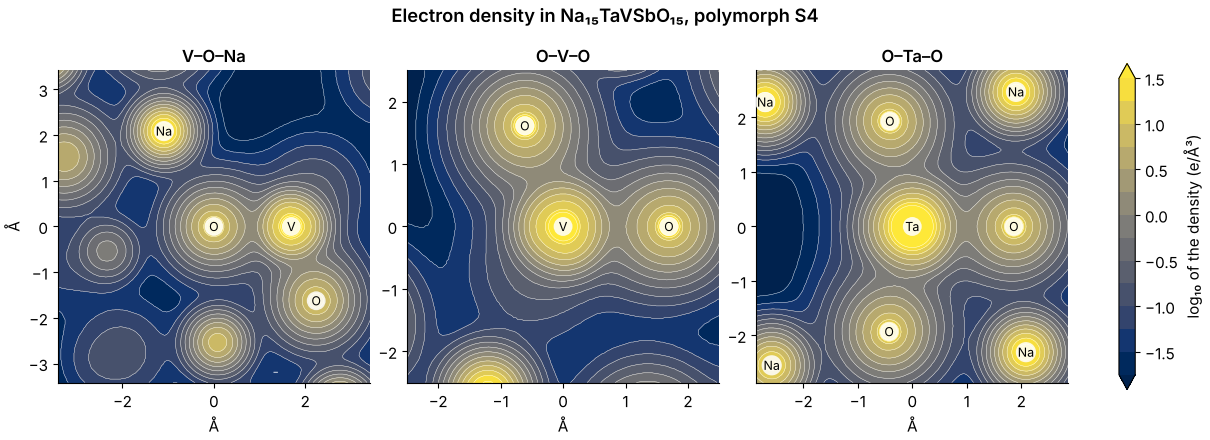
The density of all electrons in planes through V–O–Na, O–V–O and O–Ta–O, with contours a quarter of a decade apart. Atoms within 0.35 Å of a plane are labelled.

The electron localisation function, ELF, is near 1 where electrons pair, 0.5 in a uniform gas, and near 0 between closed shells. It was found from the smooth valence orbitals on a grid of 40×54×54 points, so it is only qualitative near a nucleus, and means nothing inside the cores. These are its values along the same lines.

| Share | V–O | Ta–O | Sb–O | Na–O | Na–Na |
| --- | --- | --- | --- | --- | --- |
| 0.25 | 0.73 | 0.83 | 0.06 | 0.29 | 0.24 |
| 0.30 | 0.71 | 0.80 | 0.14 | 0.28 | 0.06 |
| 0.35 | 0.60 | 0.69 | 0.23 | 0.14 | 0.01 |
| 0.40 | 0.43 | 0.51 | 0.29 | 0.04 | 0.02 |
| 0.45 | 0.30 | 0.34 | 0.32 | 0.04 | 0.03 |
| 0.50 | 0.30 | 0.29 | 0.38 | 0.18 | 0.04 |
| 0.55 | 0.46 | 0.40 | 0.51 | 0.50 | 0.03 |
| 0.60 | 0.66 | 0.59 | 0.66 | 0.73 | 0.02 |
| 0.65 | 0.77 | 0.75 | 0.77 | 0.82 | 0.01 |
| 0.70 | 0.79 | 0.80 | 0.80 | 0.85 | 0.06 |
| 0.75 | 0.75 | 0.78 | 0.78 | 0.85 | 0.24 |

| Pair | Mean ELF where the density is least |
| --- | --- |
| V–O | 0.32 |
| Ta–O | 0.29 |
| Sb–O | 0.39 |
| Na–O | 0.03 |
| Na–Na | 0.03 |

Its maxima above 0.6 that lie over 0.45 Å from every nucleus mark bonding pairs, lone pairs, or the closed outer shell of an anion or a cation. One this close to a heavy atom can lie inside its core. In a void with almost no density the function is unreliable. Those over 0.5 Å beyond the nearest atom's covalent radius aren't listed. This is the highest beside each site.

| Nearest site | ELF | Fractional position | Distance (Å) | Next nearest | Its distance (Å) |
| --- | --- | --- | --- | --- | --- |
| Ta | 0.87 | 0.950 0.500 0.519 | 0.51 | O3 | 1.93 |
| O9 | 0.87 | 0.300 0.944 0.019 | 0.61 | Na3 | 1.79 |
| O8 | 0.86 | 0.000 0.963 0.741 | 0.62 | Na1 | 1.82 |
| O10 | 0.86 | 0.575 0.963 0.741 | 0.60 | Na1 | 1.79 |
| O4 | 0.86 | 0.400 0.593 0.741 | 0.67 | Na9 | 1.73 |
| O3 | 0.86 | 0.250 0.370 0.667 | 0.62 | Na8 | 1.86 |
| O7 | 0.86 | 0.775 0.981 0.000 | 0.60 | Na1 | 2.04 |
| O2 | 0.86 | 0.650 0.648 0.389 | 0.61 | Na8 | 1.87 |
| O6 | 0.86 | 0.775 0.241 0.259 | 0.60 | Na7 | 2.16 |
| O1 | 0.86 | 0.075 0.278 0.315 | 0.60 | Na7 | 1.94 |
| O5 | 0.86 | 0.400 0.944 0.370 | 0.60 | Na9 | 1.87 |
| V | 0.83 | 0.525 0.167 0.185 | 0.50 | O6 | 1.55 |

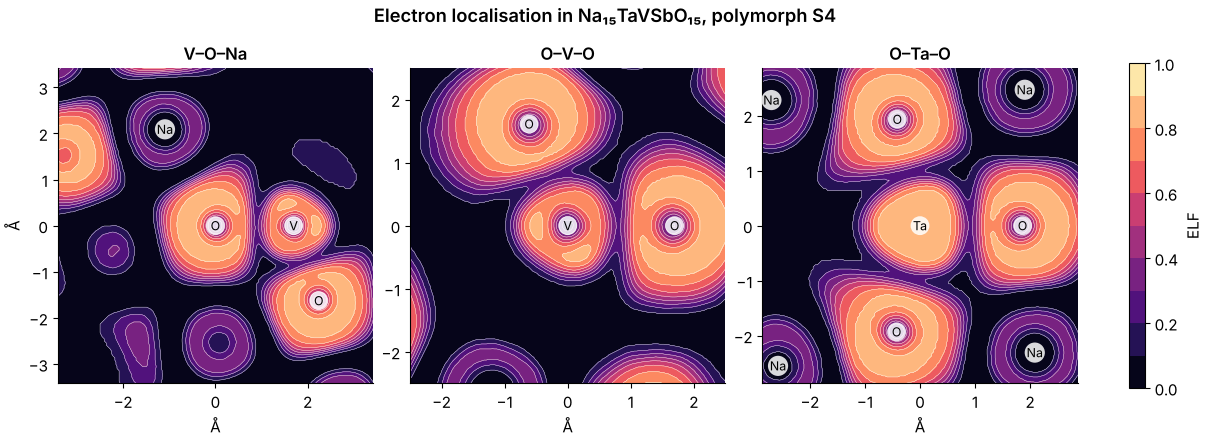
The electron localisation function of the valence electrons in planes through V–O–Na, O–V–O and O–Ta–O. Atoms within 0.35 Å of a plane are labelled, and values inside their cores mean nothing. Any specks or ragged edges where the density is low are numerical noise.

VASP averages an electron's electrostatic energy in the smooth density over a small sphere round each nucleus. Between atoms of one element, a lower energy tends to bind the core electrons more tightly. It isn't a core level, which also feels exchange and correlation, and the true shape of the atom's own shells inside its sphere. So calculated core levels can split by more or less. These are VASP's values in eV, with the atoms in order of atomic number.

```
 average (electrostatic) potential at core
       1-121.0217       2-119.9536       3-119.9622       4-119.9662       5-119.4139
       6-121.6535       7-121.7129       8-121.6444       9-121.6535      10-119.9599
      11-119.3917      12-119.4334      13-119.4723      14-119.4716      15-119.3921
      16 -49.3168      17 -50.2226      18 -49.9335      19 -49.9497      20 -50.5862
      21 -49.5983      22 -49.5993      23 -49.9587      24 -51.3439      25 -49.9317
      26 -49.6013      27 -50.3049      28 -50.5986      29 -50.2989      30 -50.2190
      31-105.4835      32 -89.0640      33 -97.5503
```

| Site | Energy at the core (eV) | Below the element's mean (eV) | Madelung potential of the Bader charges (V) | Of the nominal charges (V) |
| --- | --- | --- | --- | --- |
| Na1 | -49.317 | -0.78 | -10.43 | -13.83 |
| Na2 | -50.221 | +0.12 | -9.40 | -12.66 |
| Na3 | -49.933 | -0.16 | -10.04 | -13.03 |
| Na4 | -49.954 | -0.14 | -9.68 | -12.15 |
| Na5 | -50.592 | +0.49 | -9.45 | -12.68 |
| Na6 | -49.599 | -0.50 | -10.19 | -13.19 |
| Na7 | -51.344 | +1.25 | -8.85 | -11.63 |
| Na8 | -49.601 | -0.50 | -10.49 | -13.71 |
| Na9 | -50.302 | +0.20 | -9.13 | -11.49 |
| Ta | -97.550 | 0.00 | -28.83 | -48.35 |
| V | -105.484 | 0.00 | -25.11 | -51.24 |
| Sb | -89.064 | 0.00 | -30.95 | -49.62 |
| O1 | -121.022 | +0.75 | +15.61 | +24.53 |
| O2 | -119.958 | -0.32 | +15.74 | +23.36 |
| O3 | -119.963 | -0.31 | +15.83 | +23.44 |
| O4 | -119.414 | -0.86 | +16.04 | +23.10 |
| O5 | -121.653 | +1.38 | +15.11 | +27.22 |
| O6 | -121.713 | +1.44 | +14.66 | +26.65 |
| O7 | -121.644 | +1.37 | +14.24 | +26.99 |
| O8 | -119.392 | -0.88 | +15.64 | +22.06 |
| O9 | -119.433 | -0.84 | +15.14 | +22.04 |
| O10 | -119.472 | -0.80 | +15.70 | +22.18 |

The Madelung potentials are Ewald sums over point charges at the other nuclei. A higher one binds electrons more tightly, but it leaves out the atom's own charge and the shapes of its neighbours, so it need not follow small shifts. Their energy, E = ½ Σ qV, is -10.03 eV per atom with the Bader charges and -25.08 with the nominal ones.

## Thermal expansion and heat capacity of polymorph S4

The phonons here are calculated in the learned interatomic potential that was used for the structure search.

A harmonic crystal doesn't expand. A real one does because its frequencies change with strain, so that straining it can lower the phonons' free energy at the cost of some elastic energy. Two routes are taken. The first expands to first order about the static structure, which gives every direction. The second finds the least of the free energy over several volumes, which also gives the bulk modulus against temperature, but it keeps the static shape of the cell at each volume. Neither includes the change of frequency that the phonons' own amplitudes bring.

Polymorph S4's values are those of ordering S29 (Cm, 33 atoms) alone. It stands for 100% of the weight at 300 K, which is its own and that of any other orderings that weren't calculated and are assigned to it. It is periodic, so disorder among the sites isn't included.

### Polymorph S4

The ordering (Cm, 33 atoms) was taken from DFT and relaxed again in the learned potential, since phonons need a structure at rest in the forces that are used. Its volume went from 13.254 to 13.462 Å³ per atom, a change of 1.6%, and the furthest that an atom moved within the cell was 0.107 Å. The conventional cell is then a = 14.434, b = 9.821 and c = 6.436 Å, with α = 90.0°, β = 103.1° and γ = 90.0°.

The force constants come from moving each of the 33 atoms of the primitive cell by ±0.02 Å along three axes, in a supercell of 396 atoms whose shortest repeat is 19.3 Å. On a mesh of 10×8×8 wave vectors, which avoids Γ, the frequencies reach 26.59 THz and average 9.25 THz. The lowest is 0.31 THz, so none is imaginary.

The mesh's modes are spread as follows, per atom of the crystal. Each mode is divided among the elements by their shares of its kinetic energy.

| Frequency (THz) | All | O | Na | V | Sb | Ta |
| --- | --- | --- | --- | --- | --- | --- |
| 0.00 to 0.89 | 0.0035 | 0.0009 | 0.0013 | 0.0002 | 0.0004 | 0.0007 |
| 0.89 to 1.77 | 0.0353 | 0.0089 | 0.0138 | 0.0016 | 0.0039 | 0.0072 |
| 1.77 to 2.66 | 0.1186 | 0.0382 | 0.0441 | 0.0089 | 0.0088 | 0.0186 |
| 2.66 to 3.55 | 0.1609 | 0.0473 | 0.0613 | 0.0091 | 0.0142 | 0.0289 |
| 3.55 to 4.43 | 0.1690 | 0.0316 | 0.1200 | 0.0055 | 0.0059 | 0.0060 |
| 4.43 to 5.32 | 0.2738 | 0.0478 | 0.2041 | 0.0071 | 0.0107 | 0.0040 |
| 5.32 to 6.21 | 0.2535 | 0.0425 | 0.1951 | 0.0041 | 0.0088 | 0.0031 |
| 6.21 to 7.09 | 0.2508 | 0.0406 | 0.2013 | 0.0027 | 0.0043 | 0.0018 |
| 7.09 to 7.98 | 0.2583 | 0.0475 | 0.2022 | 0.0031 | 0.0036 | 0.0019 |
| 7.98 to 8.87 | 0.2131 | 0.0457 | 0.1594 | 0.0019 | 0.0037 | 0.0024 |
| 8.87 to 9.75 | 0.1117 | 0.0302 | 0.0745 | 0.0003 | 0.0060 | 0.0008 |
| 9.75 to 10.64 | 0.1581 | 0.1210 | 0.0321 | 0.0022 | 0.0016 | 0.0013 |
| 10.64 to 11.53 | 0.1537 | 0.1284 | 0.0165 | 0.0042 | 0.0012 | 0.0034 |
| 11.53 to 12.41 | 0.1726 | 0.1445 | 0.0153 | 0.0081 | 0.0024 | 0.0023 |
| 12.41 to 13.30 | 0.0555 | 0.0477 | 0.0032 | 0.0005 | 0.0038 | 0.0003 |
| 13.30 to 14.18 | 0.1383 | 0.1261 | 0.0083 | 0.0005 | 0.0031 | 0.0002 |
| 14.18 to 15.07 | 0.1069 | 0.0977 | 0.0059 | 0.0003 | 0.0028 | 0.0002 |
| 15.07 to 15.96 | 0.0642 | 0.0594 | 0.0016 | 0.0001 | 0.0017 | 0.0014 |
| 15.96 to 16.84 | 0.0430 | 0.0387 | 0.0007 | 0.0001 | 0.0023 | 0.0012 |
| 16.84 to 17.73 | 0.0402 | 0.0368 | 0.0010 | 0.0002 | 0.0006 | 0.0017 |
| 17.73 to 18.62 | 0.0361 | 0.0337 | 0.0008 | 0.0001 | 0.0009 | 0.0007 |
| 18.62 to 19.50 | 0.0010 | 0.0009 | 0.0000 | 0.0000 | 0.0000 | 0.0000 |
| 19.50 to 20.39 | 0.0269 | 0.0244 | 0.0003 | 0.0003 | 0.0000 | 0.0019 |
| 20.39 to 21.28 | 0.0034 | 0.0031 | 0.0000 | 0.0000 | 0.0000 | 0.0002 |
| 22.16 to 23.05 | 0.0218 | 0.0209 | 0.0001 | 0.0003 | 0.0000 | 0.0005 |
| 23.05 to 23.94 | 0.0085 | 0.0082 | 0.0000 | 0.0001 | 0.0000 | 0.0002 |
| 23.94 to 24.82 | 0.0442 | 0.0339 | 0.0002 | 0.0101 | 0.0000 | 0.0000 |
| 24.82 to 25.71 | 0.0467 | 0.0351 | 0.0002 | 0.0112 | 0.0000 | 0.0001 |
| 25.71 to 26.60 | 0.0303 | 0.0220 | 0.0001 | 0.0081 | 0.0000 | 0.0000 |

#### Heat capacity and entropy

With x = hν/kT, a mode adds k·x²eˣ/(eˣ − 1)² to the heat capacity, k[x/(eˣ − 1) − ln(1 − e⁻ˣ)] to the entropy, and hν/2 + kT ln(1 − e⁻ˣ) to the free energy. These are averaged over the mesh, and given per atom. The mean square frequency is 115.20 THz², which corresponds to a Debye temperature of (h/k)·√(5⟨ν²⟩/3) = 665 K.

| T (K) | Free energy (meV) | Energy (meV) | Entropy (k) | Cv (k) | Cv (J/(g K)) |
| --- | --- | --- | --- | --- | --- |
| 0 | 57.35 | 57.35 | 0.0000 | 0.0000 | 0.0000 |
| 30 | 57.32 | 57.43 | 0.0426 | 0.1204 | 0.0352 |
| 40 | 57.27 | 57.59 | 0.0922 | 0.2351 | 0.0687 |
| 50 | 57.16 | 57.85 | 0.1592 | 0.3732 | 0.1091 |
| 75 | 56.59 | 59.06 | 0.3820 | 0.7534 | 0.2203 |
| 100 | 55.48 | 61.07 | 0.6489 | 1.1115 | 0.3250 |
| 125 | 53.78 | 63.81 | 0.9308 | 1.4169 | 0.4142 |
| 150 | 51.47 | 67.14 | 1.2120 | 1.6680 | 0.4877 |
| 200 | 45.08 | 75.18 | 1.7462 | 2.0376 | 0.5957 |
| 250 | 36.50 | 84.52 | 2.2291 | 2.2834 | 0.6676 |
| 300 | 25.95 | 94.74 | 2.6612 | 2.4512 | 0.7166 |
| 350 | 13.63 | 105.57 | 3.0484 | 2.5690 | 0.7511 |
| 400 | −0.27 | 116.84 | 3.3973 | 2.6542 | 0.7760 |
| 450 | −15.60 | 128.41 | 3.7137 | 2.7172 | 0.7944 |
| 500 | −32.23 | 140.23 | 4.0026 | 2.7650 | 0.8084 |
| 600 | −68.98 | 164.36 | 4.5130 | 2.8310 | 0.8277 |
| 700 | −109.81 | 188.95 | 4.9528 | 2.8731 | 0.8400 |
| 800 | −154.18 | 213.84 | 5.3384 | 2.9014 | 0.8483 |
| 900 | −201.69 | 238.93 | 5.6814 | 2.9213 | 0.8541 |
| 1000 | −252.00 | 264.17 | 5.9900 | 2.9358 | 0.8583 |

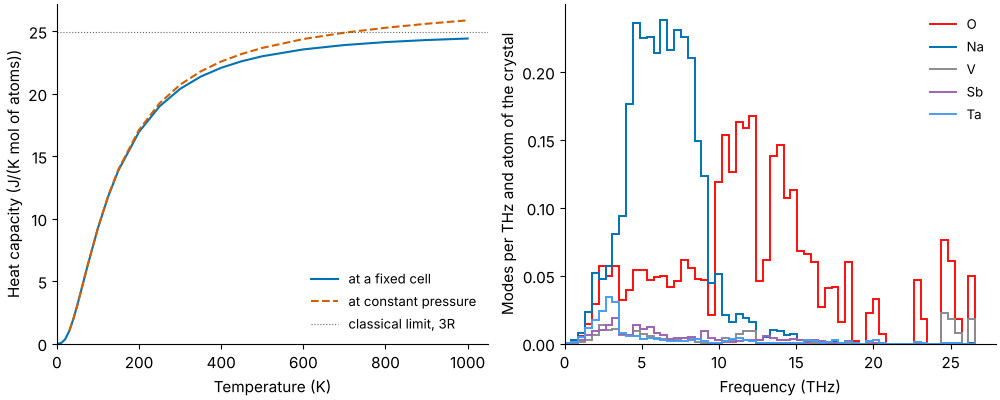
The lattice's heat capacity in S4 (left), and the density of the phonons from which it comes, divided among the elements by their shares of each mode's kinetic energy (right).

#### Stiffness

The cell was strained by ±0.6% in each of the six Voigt directions, with shears as engineering strains, and its atoms were relaxed each time. x, y and z are the Cartesian axes in which the conventional cell's unit vectors are a = (−0.241, −0.805, −0.543), b = (−0.008, 0.561, −0.828), c = (1.000, −0.007, −0.014). Stresses are in GPa, and positive in tension.

| Strain | xx | yy | zz | yz | xz | xy | Energy (meV/atom) | Largest shift (Å) |
| --- | --- | --- | --- | --- | --- | --- | --- | --- |
| +xx | 0.647 | 0.156 | 0.131 | 0.029 | 0.000 | 0.004 | 0.164 | 0.020 |
| −xx | −0.671 | −0.161 | −0.141 | −0.025 | 0.000 | −0.004 | 0.169 | 0.025 |
| +yy | 0.149 | 0.546 | 0.170 | −0.057 | 0.030 | −0.007 | 0.139 | 0.039 |
| −yy | −0.166 | −0.578 | −0.183 | 0.049 | −0.030 | 0.006 | 0.145 | 0.037 |
| +zz | 0.127 | 0.170 | 0.633 | −0.048 | −0.019 | 0.020 | 0.161 | 0.024 |
| −zz | −0.142 | −0.182 | −0.652 | 0.047 | 0.018 | −0.021 | 0.165 | 0.025 |
| +yz | 0.025 | −0.058 | −0.051 | 0.204 | −0.006 | 0.013 | 0.051 | 0.019 |
| −yz | −0.028 | 0.051 | 0.044 | −0.206 | 0.006 | −0.013 | 0.053 | 0.017 |
| +xz | −0.001 | 0.029 | −0.023 | −0.006 | 0.163 | 0.006 | 0.041 | 0.011 |
| −xz | −0.004 | −0.031 | 0.014 | 0.007 | −0.163 | −0.007 | 0.042 | 0.011 |
| +xy | 0.003 | −0.010 | 0.019 | 0.014 | 0.006 | 0.168 | 0.043 | 0.012 |
| −xy | −0.003 | 0.004 | −0.020 | −0.012 | −0.007 | −0.169 | 0.043 | 0.012 |

Each column of the stiffness is the difference between two such stresses over 0.012. So C₁₁ = (0.647 − (−0.671))/0.012 = 109.9 GPa. Making the matrix symmetric and giving it the relaxed structure's symmetry changes no entry by more than 0.2 GPa.

| C (GPa) | xx | yy | zz | yz | xz | xy |
| --- | --- | --- | --- | --- | --- | --- |
| xx | 109.9 | 26.3 | 22.6 | 4.5 | 0.1 | 0.6 |
| yy | 26.3 | 93.6 | 29.4 | −9.0 | 5.0 | −1.1 |
| zz | 22.6 | 29.4 | 107.1 | −7.8 | −3.1 | 3.3 |
| yz | 4.5 | −9.0 | −7.8 | 34.2 | −1.0 | 2.1 |
| xz | 0.1 | 5.0 | −3.1 | −1.0 | 27.2 | 1.1 |
| xy | 0.6 | −1.1 | 3.3 | 2.1 | 1.1 | 28.1 |

Its least eigenvalue is 25.1 GPa, so it resists every strain. Its inverse is the compliance S, and one over the sum of S's upper left nine entries is the static bulk modulus under even pressure, 51.2 GPa.

#### Grüneisen parameters

The force constants were calculated again in each of the twelve strained cells. A mode with eigenvector e and angular frequency ω then has γᵢ = −⟨e|∂D/∂εᵢ|e⟩/(2ω²) = −∂ln ω/∂εᵢ, where D is the dynamical matrix, and its volume parameter is the mean of γ along x, y and z. The optical modes at Γ are these. Each tensor is given the relaxed structure's symmetry, since a supercell can have less. Modes within 0.005 THz share their mean. No separate long-range electric term is added to the phonons, so the splitting of longitudinal from transverse optical modes is missing at Γ and rough near it.

| Mode | THz | Mostly | γ xx | γ yy | γ zz | γ volume |
| --- | --- | --- | --- | --- | --- | --- |
| 4 | 1.91 | Na 56% | −12.46 | −6.16 | −6.14 | −8.25 |
| 5 | 2.30 | Na 43% | −3.65 | −0.82 | −0.70 | −1.72 |
| 6 | 2.52 | O 60% | 3.96 | 6.25 | 5.65 | 5.29 |
| 7 | 2.61 | O 46% | −4.59 | 1.89 | 2.03 | −0.22 |
| 8 | 3.09 | O 42% | 1.17 | 2.69 | 1.93 | 1.93 |
| 9 | 3.35 | Na 43% | 0.29 | 3.30 | 2.51 | 2.03 |
| 10 | 3.48 | Ta 35% | 0.03 | 0.48 | 0.61 | 0.37 |
| 11 | 3.49 | Na 35% | 0.84 | 0.76 | 1.10 | 0.90 |
| 12 | 3.83 | Na 86% | 1.26 | 1.18 | 2.02 | 1.49 |
| 13 | 3.83 | Na 78% | −0.41 | 1.20 | 1.56 | 0.78 |
| 14 | 3.92 | Na 72% | 1.26 | 1.85 | 1.79 | 1.63 |
| 15 | 4.06 | Na 84% | 2.06 | 1.81 | 1.78 | 1.88 |
| 16 | 4.15 | Na 79% | 1.47 | 0.95 | 1.30 | 1.24 |
| 17 | 4.35 | Na 58% | −0.44 | 1.52 | 1.29 | 0.79 |
| 18 | 4.52 | Na 61% | 0.90 | 1.28 | 0.85 | 1.01 |
| 19 | 4.54 | Na 67% | 0.02 | 1.73 | 1.65 | 1.13 |
| 20 | 4.69 | Na 72% | −0.15 | 1.09 | 0.86 | 0.60 |
| 21 | 4.72 | Na 81% | 0.68 | 1.70 | 2.00 | 1.46 |
| 22 | 4.79 | Na 78% | 0.93 | 1.63 | 2.05 | 1.54 |
| 23 | 5.00 | Na 68% | 0.72 | 1.06 | 1.73 | 1.17 |
| 24 | 5.01 | Na 85% | 1.58 | 0.86 | 1.17 | 1.20 |
| 25 | 5.26 | Na 79% | 1.41 | 1.74 | 1.33 | 1.49 |
| 26 | 5.32 | Na 70% | 0.53 | 1.47 | 1.68 | 1.23 |
| 27 | 5.38 | Na 78% | 2.19 | 1.25 | 1.42 | 1.62 |
| 28 | 5.40 | Na 85% | 1.06 | 1.09 | 1.35 | 1.17 |
| 29 | 5.74 | Na 86% | 0.67 | 1.78 | 1.86 | 1.43 |
| 30 | 5.76 | Na 67% | 0.89 | 1.48 | 1.29 | 1.22 |
| 31 | 5.80 | Na 78% | 2.60 | 1.71 | 1.83 | 2.05 |
| 32 | 6.00 | Na 76% | 0.92 | 1.57 | 1.70 | 1.40 |
| 33 | 6.10 | Na 74% | 1.04 | 1.40 | 1.34 | 1.26 |
| 34 | 6.10 | Na 88% | 1.04 | 1.40 | 1.34 | 1.26 |
| 35 | 6.41 | Na 64% | 1.42 | 2.30 | 1.83 | 1.85 |
| 36 | 6.47 | Na 90% | 1.24 | 1.49 | 1.52 | 1.42 |
| 37 | 6.51 | Na 76% | 1.05 | 1.26 | 1.13 | 1.15 |
| 38 | 6.67 | Na 76% | 1.58 | 1.51 | 1.36 | 1.48 |
| 39 | 6.70 | Na 81% | 1.19 | 2.14 | 1.71 | 1.68 |
| 40 | 6.97 | Na 76% | 1.63 | 1.49 | 1.64 | 1.59 |
| 41 | 7.10 | Na 83% | 0.90 | 1.04 | 1.15 | 1.03 |
| 42 | 7.11 | Na 87% | 0.90 | 1.04 | 1.15 | 1.03 |
| 43 | 7.27 | Na 87% | 1.22 | 1.22 | 1.39 | 1.28 |
| 44 | 7.34 | Na 76% | 1.24 | 1.47 | 1.31 | 1.34 |
| 45 | 7.51 | Na 79% | 1.27 | 1.25 | 1.37 | 1.30 |
| 46 | 7.52 | Na 88% | 0.93 | 1.12 | 1.16 | 1.07 |
| 47 | 7.65 | Na 63% | 1.24 | 1.32 | 1.57 | 1.38 |
| 48 | 7.80 | Na 77% | 0.97 | 1.64 | 1.61 | 1.41 |
| 49 | 7.92 | Na 66% | 0.60 | 1.52 | 1.50 | 1.21 |
| 50 | 8.01 | Na 85% | 0.96 | 1.40 | 1.46 | 1.27 |
| 51 | 8.12 | Na 65% | 2.28 | 1.54 | 1.95 | 1.92 |
| 52 | 8.18 | Na 92% | 0.97 | 1.43 | 1.44 | 1.28 |
| 53 | 8.32 | Na 66% | 1.90 | 0.54 | 0.80 | 1.08 |
| 54 | 8.32 | Na 62% | 1.90 | 0.54 | 0.80 | 1.08 |
| 55 | 8.38 | Na 81% | 1.10 | 1.38 | 1.05 | 1.17 |
| 56 | 8.59 | Na 89% | 2.99 | 0.74 | 0.86 | 1.53 |
| 57 | 8.72 | Na 82% | 1.09 | 0.97 | 1.08 | 1.05 |
| 58 | 8.80 | O 54% | 1.45 | 1.71 | 1.73 | 1.63 |
| 59 | 8.86 | Na 81% | 1.29 | 0.89 | 1.10 | 1.10 |
| 60 | 9.02 | Na 58% | 0.75 | 1.46 | 1.31 | 1.17 |
| 61 | 9.29 | Na 79% | 1.16 | 1.02 | 1.07 | 1.09 |
| 62 | 9.76 | O 71% | 1.20 | 0.61 | 1.20 | 1.00 |
| 63 | 9.91 | O 60% | 0.36 | 1.61 | 1.34 | 1.10 |
| 64 | 10.09 | O 74% | 0.33 | 1.50 | 1.18 | 1.00 |
| 65 | 10.43 | O 87% | 0.78 | 1.39 | 1.01 | 1.06 |
| 66 | 10.62 | O 84% | 0.43 | 0.87 | 0.74 | 0.68 |
| 67 | 10.74 | O 81% | 0.34 | 1.13 | 0.74 | 0.74 |
| 68 | 10.83 | O 86% | 1.34 | 1.08 | 1.14 | 1.19 |
| 69 | 10.89 | O 84% | 0.38 | 0.76 | 0.83 | 0.66 |
| 70 | 11.24 | O 82% | 0.72 | 1.19 | 0.89 | 0.93 |
| 71 | 11.41 | O 83% | 1.27 | 0.71 | 1.03 | 1.00 |
| 72 | 11.43 | O 81% | 1.23 | 0.88 | 1.30 | 1.14 |
| 73 | 11.54 | O 81% | 0.84 | 1.10 | 0.94 | 0.96 |
| 74 | 11.77 | O 84% | 1.13 | 0.76 | 0.74 | 0.88 |
| 75 | 11.96 | O 79% | 0.66 | 0.66 | 0.67 | 0.66 |
| 76 | 12.02 | O 85% | −0.08 | 0.30 | 0.77 | 0.33 |
| 77 | 12.19 | O 83% | 1.55 | 0.66 | 0.84 | 1.01 |
| 78 | 12.48 | O 97% | 1.49 | 0.74 | 0.98 | 1.07 |
| 79 | 12.56 | O 76% | 0.64 | 0.79 | 0.95 | 0.79 |
| 80 | 13.44 | O 86% | 0.41 | 0.91 | 0.70 | 0.67 |
| 81 | 13.64 | O 92% | 0.59 | 0.75 | 0.87 | 0.74 |
| 82 | 13.73 | O 89% | 0.95 | 0.48 | 0.56 | 0.66 |
| 83 | 13.84 | O 93% | 0.93 | 0.43 | 0.73 | 0.70 |
| 84 | 14.16 | O 95% | 0.88 | 0.39 | 0.60 | 0.62 |
| 85 | 14.47 | O 97% | 0.89 | 0.35 | 0.54 | 0.59 |
| 86 | 14.72 | O 97% | 0.76 | 0.67 | 0.84 | 0.75 |
| 87 | 14.75 | O 80% | 0.99 | 0.57 | 0.60 | 0.72 |
| 88 | 15.16 | O 96% | 1.34 | 0.54 | 0.65 | 0.85 |
| 89 | 15.68 | O 91% | 0.33 | 0.63 | 0.88 | 0.61 |
| 90 | 15.94 | O 98% | 0.60 | 0.64 | 0.79 | 0.68 |
| 91 | 16.45 | O 89% | 0.46 | −0.15 | 0.07 | 0.13 |
| 92 | 17.23 | O 88% | 0.89 | 0.37 | 0.46 | 0.57 |
| 93 | 18.17 | O 97% | 0.65 | 0.65 | 0.55 | 0.62 |
| 94 | 20.02 | O 91% | 0.40 | 0.36 | 0.35 | 0.37 |
| 95 | 23.03 | O 96% | 0.16 | 0.27 | 0.11 | 0.18 |
| 96 | 24.54 | O 69% | 0.40 | 0.30 | 0.18 | 0.29 |
| 97 | 24.75 | O 67% | 0.53 | 0.46 | 0.67 | 0.55 |
| 98 | 24.83 | O 90% | 0.42 | 0.37 | 0.64 | 0.48 |
| 99 | 26.19 | O 73% | 0.32 | 0.43 | 0.34 | 0.36 |

Over the whole mesh, with the branches numbered by frequency at each wave vector:

| Branch | Range (THz) | Mean γ | Its standard deviation | Heat capacity at 300 K (k) | Mostly |
| --- | --- | --- | --- | --- | --- |
| 1 | 0.31 to 1.89 | −0.90 | 2.87 | 0.995 | Na 46% |
| 2 | 0.34 to 2.33 | 0.87 | 2.08 | 0.993 | Na 36% |
| 3 | 0.50 to 2.48 | −1.23 | 3.40 | 0.991 | Na 41% |
| 4 | 1.90 to 2.59 | −0.14 | 3.05 | 0.989 | O 35% |
| 5 | 2.07 to 2.78 | 0.83 | 1.41 | 0.986 | O 32% |
| 6 | 2.43 to 2.94 | 0.67 | 1.25 | 0.985 | Na 34% |
| 7 | 2.58 to 3.15 | 0.69 | 1.04 | 0.982 | Na 36% |
| 8 | 2.86 to 3.24 | 0.78 | 0.77 | 0.980 | Na 36% |
| 9 | 3.10 to 3.52 | 1.01 | 0.55 | 0.978 | Na 37% |
| 10 | 3.22 to 3.55 | 0.96 | 0.34 | 0.976 | Na 44% |
| 11 | 3.39 to 3.80 | 0.97 | 0.44 | 0.973 | Na 50% |
| 12 | 3.59 to 3.91 | 1.40 | 0.33 | 0.970 | Na 65% |
| 13 | 3.77 to 4.11 | 1.38 | 0.35 | 0.967 | Na 72% |
| 14 | 3.86 to 4.32 | 1.41 | 0.33 | 0.965 | Na 72% |
| 15 | 4.04 to 4.42 | 1.51 | 0.27 | 0.962 | Na 78% |
| 16 | 4.17 to 4.50 | 1.39 | 0.18 | 0.960 | Na 76% |
| 17 | 4.24 to 4.64 | 1.41 | 0.31 | 0.959 | Na 75% |
| 18 | 4.43 to 4.72 | 1.30 | 0.16 | 0.957 | Na 74% |
| 19 | 4.53 to 4.86 | 1.30 | 0.19 | 0.955 | Na 76% |
| 20 | 4.63 to 4.96 | 1.35 | 0.26 | 0.953 | Na 74% |
| 21 | 4.72 to 5.05 | 1.24 | 0.16 | 0.951 | Na 71% |
| 22 | 4.79 to 5.14 | 1.24 | 0.14 | 0.949 | Na 73% |
| 23 | 4.90 to 5.22 | 1.26 | 0.14 | 0.947 | Na 75% |
| 24 | 5.00 to 5.33 | 1.31 | 0.15 | 0.945 | Na 76% |
| 25 | 5.09 to 5.43 | 1.29 | 0.13 | 0.943 | Na 78% |
| 26 | 5.17 to 5.52 | 1.29 | 0.15 | 0.941 | Na 76% |
| 27 | 5.31 to 5.60 | 1.30 | 0.16 | 0.939 | Na 76% |
| 28 | 5.41 to 5.69 | 1.27 | 0.16 | 0.937 | Na 77% |
| 29 | 5.52 to 5.77 | 1.26 | 0.14 | 0.934 | Na 78% |
| 30 | 5.66 to 5.90 | 1.29 | 0.13 | 0.932 | Na 78% |
| 31 | 5.77 to 5.96 | 1.35 | 0.19 | 0.930 | Na 76% |
| 32 | 5.84 to 6.12 | 1.37 | 0.16 | 0.928 | Na 76% |
| 33 | 5.94 to 6.21 | 1.34 | 0.17 | 0.925 | Na 78% |
| 34 | 6.07 to 6.32 | 1.29 | 0.17 | 0.922 | Na 80% |
| 35 | 6.23 to 6.40 | 1.33 | 0.16 | 0.919 | Na 78% |
| 36 | 6.33 to 6.60 | 1.30 | 0.15 | 0.917 | Na 80% |
| 37 | 6.41 to 6.64 | 1.35 | 0.16 | 0.914 | Na 79% |
| 38 | 6.53 to 6.76 | 1.42 | 0.14 | 0.912 | Na 79% |
| 39 | 6.60 to 6.89 | 1.31 | 0.16 | 0.909 | Na 80% |
| 40 | 6.71 to 7.03 | 1.31 | 0.14 | 0.906 | Na 81% |
| 41 | 6.85 to 7.11 | 1.21 | 0.12 | 0.902 | Na 82% |
| 42 | 6.96 to 7.21 | 1.27 | 0.13 | 0.900 | Na 84% |
| 43 | 7.06 to 7.34 | 1.31 | 0.14 | 0.897 | Na 82% |
| 44 | 7.19 to 7.37 | 1.27 | 0.14 | 0.894 | Na 81% |
| 45 | 7.26 to 7.52 | 1.29 | 0.10 | 0.891 | Na 81% |
| 46 | 7.34 to 7.58 | 1.31 | 0.10 | 0.888 | Na 79% |
| 47 | 7.50 to 7.71 | 1.30 | 0.10 | 0.885 | Na 74% |
| 48 | 7.60 to 7.85 | 1.26 | 0.11 | 0.882 | Na 77% |
| 49 | 7.65 to 7.98 | 1.30 | 0.08 | 0.880 | Na 76% |
| 50 | 7.76 to 8.09 | 1.36 | 0.10 | 0.877 | Na 74% |
| 51 | 7.80 to 8.22 | 1.45 | 0.14 | 0.874 | Na 77% |
| 52 | 7.94 to 8.26 | 1.42 | 0.14 | 0.871 | Na 76% |
| 53 | 8.01 to 8.33 | 1.22 | 0.18 | 0.868 | Na 76% |
| 54 | 8.11 to 8.42 | 1.20 | 0.18 | 0.865 | Na 76% |
| 55 | 8.29 to 8.52 | 1.31 | 0.17 | 0.861 | Na 75% |
| 56 | 8.48 to 8.62 | 1.39 | 0.12 | 0.858 | Na 70% |
| 57 | 8.55 to 8.80 | 1.31 | 0.11 | 0.854 | Na 82% |
| 58 | 8.78 to 9.01 | 1.42 | 0.19 | 0.847 | Na 57% |
| 59 | 8.89 to 9.24 | 1.29 | 0.13 | 0.842 | Na 73% |
| 60 | 9.04 to 9.36 | 1.24 | 0.15 | 0.837 | Na 69% |
| 61 | 9.26 to 9.63 | 1.26 | 0.18 | 0.829 | Na 63% |
| 62 | 9.78 to 9.95 | 1.13 | 0.04 | 0.815 | O 67% |
| 63 | 9.90 to 10.11 | 1.17 | 0.05 | 0.811 | O 67% |
| 64 | 10.09 to 10.43 | 1.07 | 0.09 | 0.804 | O 75% |
| 65 | 10.32 to 10.49 | 0.99 | 0.06 | 0.797 | O 86% |
| 66 | 10.47 to 10.63 | 0.67 | 0.18 | 0.793 | O 85% |
| 67 | 10.61 to 10.84 | 0.63 | 0.19 | 0.788 | O 84% |
| 68 | 10.70 to 10.98 | 0.98 | 0.11 | 0.783 | O 87% |
| 69 | 10.90 to 11.25 | 0.86 | 0.07 | 0.774 | O 82% |
| 70 | 11.24 to 11.40 | 0.85 | 0.08 | 0.766 | O 83% |
| 71 | 11.33 to 11.54 | 0.91 | 0.13 | 0.762 | O 83% |
| 72 | 11.45 to 11.67 | 0.87 | 0.18 | 0.758 | O 83% |
| 73 | 11.52 to 11.86 | 0.88 | 0.14 | 0.752 | O 83% |
| 74 | 11.74 to 11.94 | 0.84 | 0.09 | 0.747 | O 82% |
| 75 | 11.90 to 12.15 | 0.69 | 0.11 | 0.741 | O 84% |
| 76 | 12.03 to 12.30 | 0.77 | 0.15 | 0.736 | O 85% |
| 77 | 12.13 to 12.44 | 0.80 | 0.12 | 0.732 | O 84% |
| 78 | 12.48 to 13.20 | 0.91 | 0.10 | 0.713 | O 88% |
| 79 | 12.56 to 13.37 | 0.74 | 0.04 | 0.703 | O 84% |
| 80 | 13.35 to 13.60 | 0.68 | 0.05 | 0.688 | O 90% |
| 81 | 13.47 to 13.68 | 0.69 | 0.05 | 0.685 | O 92% |
| 82 | 13.69 to 13.95 | 0.74 | 0.07 | 0.675 | O 91% |
| 83 | 13.84 to 14.15 | 0.68 | 0.08 | 0.669 | O 92% |
| 84 | 14.04 to 14.45 | 0.71 | 0.06 | 0.661 | O 93% |
| 85 | 14.38 to 14.60 | 0.67 | 0.08 | 0.651 | O 92% |
| 86 | 14.53 to 14.84 | 0.70 | 0.05 | 0.642 | O 90% |
| 87 | 14.73 to 15.11 | 0.71 | 0.09 | 0.632 | O 92% |
| 88 | 15.07 to 15.54 | 0.82 | 0.02 | 0.623 | O 92% |
| 89 | 15.70 to 16.03 | 0.57 | 0.07 | 0.599 | O 92% |
| 90 | 15.92 to 16.25 | 0.45 | 0.17 | 0.593 | O 92% |
| 91 | 16.40 to 17.29 | 0.41 | 0.15 | 0.564 | O 91% |
| 92 | 17.02 to 18.00 | 0.53 | 0.04 | 0.539 | O 91% |
| 93 | 18.15 to 18.71 | 0.60 | 0.02 | 0.511 | O 93% |
| 94 | 19.77 to 20.65 | 0.38 | 0.01 | 0.452 | O 91% |
| 95 | 22.90 to 23.16 | 0.19 | 0.01 | 0.359 | O 96% |
| 96 | 24.55 to 24.82 | 0.37 | 0.08 | 0.312 | O 77% |
| 97 | 24.66 to 25.00 | 0.47 | 0.06 | 0.309 | O 78% |
| 98 | 24.83 to 25.63 | 0.45 | 0.06 | 0.299 | O 73% |
| 99 | 26.16 to 26.59 | 0.36 | 0.01 | 0.271 | O 73% |

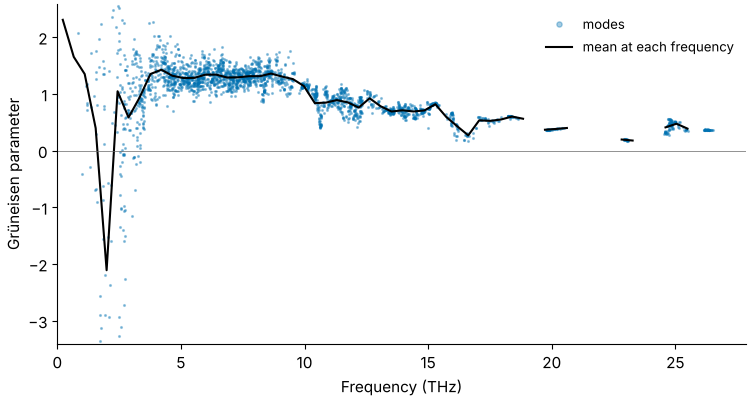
The volume Grüneisen parameters of 2,500 modes of S4 picked at random from the mesh, of which 34 lie outside the plot. A positive one softens as the crystal swells. Modes with a negative one hold 3.4% of the heat capacity at 300 K.

#### Expansion to first order

Warming at a fixed cell builds up a thermal pressure, positive in compression, whose slope with temperature is Σ c·γᵢ/V over the modes, where c is a mode's heat capacity. Letting the cell yield turns that into α = S·Σ c·γ/V. At 300 K, Cv = 2.4512 k per atom and V = 13.462 Å³ per atom, so Cv/V = 2.5139 MPa/K.

| Direction | γ, weighted by heat capacity | Thermal pressure's slope (MPa/K) | α (10⁻⁶/K) |
| --- | --- | --- | --- |
| xx | 0.806 | 2.026 | 8.97 |
| yy | 1.117 | 2.809 | 21.74 |
| zz | 1.155 | 2.905 | 19.61 |
| yz | −0.049 | −0.124 | 5.22 |
| xz | 0.052 | 0.132 | 3.08 |
| xy | 0.072 | 0.181 | 4.29 |

The first three add up to a volume coefficient of 50.3×10⁻⁶/K, and the shears are engineering strains. The tensor's principal values are 8.5, 17.9, 24.0×10⁻⁶/K. Zero-point motion alone swells the static cell by 1.17% in volume. The heat capacity at constant pressure adds T·V·α·C·α, which is 0.0400 k per atom at 300 K.

| T (K) | γ = αBV/Cv | α along a (10⁻⁶/K) | along b | along c | α volume | Volume over the static one (%) | Cp (J/(K mol of atoms)) |
| --- | --- | --- | --- | --- | --- | --- | --- |
| 30 | 0.382 | 2.43 | 0.64 | −1.45 | 0.92 | 1.169 | 1.002 |
| 40 | 0.617 | 4.11 | 1.55 | −1.77 | 2.91 | 1.171 | 1.956 |
| 50 | 0.780 | 5.92 | 2.72 | −1.66 | 5.84 | 1.176 | 3.105 |
| 75 | 0.977 | 10.30 | 5.92 | −0.30 | 14.75 | 1.201 | 6.274 |
| 100 | 1.040 | 13.93 | 8.77 | 1.49 | 23.18 | 1.249 | 9.269 |
| 125 | 1.058 | 16.67 | 11.06 | 3.15 | 30.06 | 1.316 | 11.834 |
| 150 | 1.060 | 18.71 | 12.84 | 4.56 | 35.43 | 1.398 | 13.955 |
| 200 | 1.048 | 21.36 | 15.31 | 6.64 | 42.82 | 1.595 | 17.105 |
| 250 | 1.035 | 22.91 | 16.85 | 7.99 | 47.38 | 1.821 | 19.233 |
| 300 | 1.024 | 23.88 | 17.85 | 8.90 | 50.31 | 2.066 | 20.713 |
| 350 | 1.015 | 24.53 | 18.53 | 9.52 | 52.29 | 2.323 | 21.778 |
| 400 | 1.009 | 24.97 | 19.01 | 9.96 | 53.68 | 2.588 | 22.570 |
| 450 | 1.004 | 25.29 | 19.36 | 10.28 | 54.69 | 2.859 | 23.177 |
| 500 | 1.000 | 25.53 | 19.62 | 10.52 | 55.44 | 3.135 | 23.657 |
| 600 | 0.995 | 25.85 | 19.97 | 10.85 | 56.45 | 3.694 | 24.367 |
| 700 | 0.991 | 26.05 | 20.19 | 11.06 | 57.09 | 4.262 | 24.876 |
| 800 | 0.989 | 26.19 | 20.34 | 11.20 | 57.51 | 4.835 | 25.269 |
| 900 | 0.987 | 26.28 | 20.44 | 11.29 | 57.81 | 5.412 | 25.590 |
| 1000 | 0.986 | 26.35 | 20.52 | 11.36 | 58.02 | 5.991 | 25.865 |

Under 30 K the mesh is too coarse for the few modes that count.

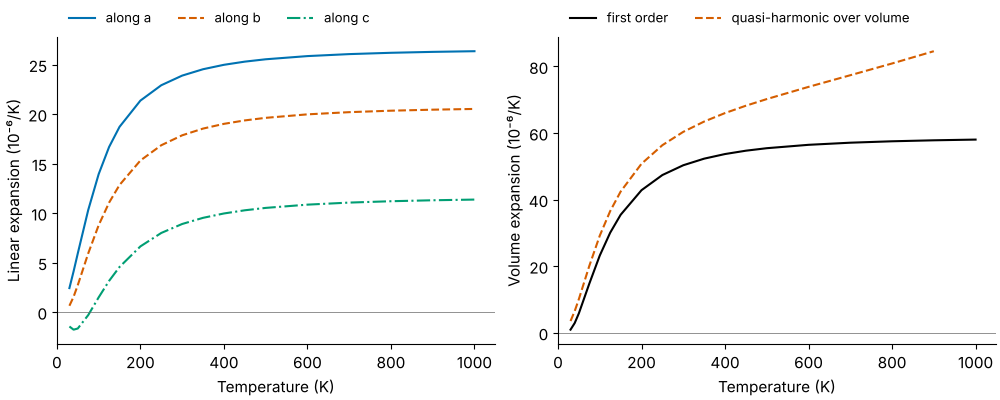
The coefficients of thermal expansion of S4, along the conventional cell's axes to first order (left) and of its volume (right). The quasi-harmonic curve ends where its least free energy leaves the volumes in the fit, or at 1,000 K.

#### The quasi-harmonic approximation over volume

At each of these volumes the cell's shape and the atoms were relaxed in the static potential, and the phonons were calculated again. Energies are in meV per atom, the static one being measured from the static minimum.

| Change (%) | Volume (Å³/atom) | Static energy | Static pressure (GPa) | Lowest mode (THz) | Mean (THz) | Phonons' free energy at 0 K | 300 K | 600 K | 900 K | In the fit |
| --- | --- | --- | --- | --- | --- | --- | --- | --- | --- | --- |
| −3.5 | 12.991 | 2.90 | 2.070 | 0.33 | 9.561 | 59.31 | 29.57 | −62.48 | −192.16 | yes |
| −2.0 | 13.193 | 0.91 | 1.111 | 0.32 | 9.419 | 58.43 | 27.93 | −65.43 | −196.48 | yes |
| −1.0 | 13.327 | 0.22 | 0.533 | 0.31 | 9.331 | 57.89 | 26.93 | −67.21 | −199.09 | yes |
| 0.0 | 13.462 | 0.00 | 0.000 | 0.31 | 9.245 | 57.35 | 25.95 | −68.98 | −201.69 | yes |
| 1.0 | 13.596 | 0.21 | −0.494 | 0.30 | 9.167 | 56.86 | 25.09 | −70.51 | −203.93 | yes |
| 2.0 | 13.731 | 0.82 | −0.961 | 0.29 | 9.091 | 56.40 | 24.25 | −72.02 | −206.15 | yes |
| 3.5 | 13.933 | 2.45 | −1.614 | 0.27 | 8.974 | 55.67 | 22.84 | −74.57 | −209.91 | yes |
| 5.0 | 14.135 | 4.87 | −2.218 | 0.24 | 8.865 | 55.00 | 21.49 | −77.04 | −213.54 | yes |
| 7.0 | 14.404 | 9.23 | −2.951 | 0.19 | 8.714 | 54.06 | 19.47 | −80.76 | −219.02 | yes |
| 9.5 | 14.741 | 16.28 | −3.745 | 0.13i | 8.538 | 52.96 | 16.95 | −85.45 | −225.95 | no |

Modes that are imaginary or under 0.1 THz are left out of the sums, and take their entropy with them. So the fit uses the longest run of volumes round the static one in which a real lowest mode keeps a third of its frequency, the share that is left out changes by under 0.05%, the cell relaxed, and the results lie on smooth curves.

The static energy is fitted by a third-order Birch–Murnaghan curve, which gives the calculated pressures within 0.04 GPa, and the phonons' free energy by a parabola, which misses it at 300 K by at most 0.119 meV per atom. Their sum F is least at the equilibrium volume. There B = V·∂²F/∂V², α = (∂s/∂V)/B with s the entropy, and Cp = Cv + T·V·B·α².

| T (K) | Volume (Å³/atom) | B (GPa) | α volume (10⁻⁶/K) | The same to first order | Cp (J/(K mol of atoms)) |
| --- | --- | --- | --- | --- | --- |
| 0 | 13.6254 | 50.3 | 0.0 | 0.0 | 0.000 |
| 50 | 13.6275 | 50.2 | 10.1 | 5.8 | 3.183 |
| 75 | 13.6328 | 50.0 | 20.1 | 14.8 | 6.413 |
| 100 | 13.6409 | 49.7 | 29.2 | 23.2 | 9.441 |
| 125 | 13.6522 | 49.4 | 36.5 | 30.1 | 12.021 |
| 150 | 13.6660 | 49.1 | 42.4 | 35.4 | 14.150 |
| 200 | 13.6978 | 48.4 | 50.8 | 42.8 | 17.308 |
| 250 | 13.7349 | 47.6 | 56.3 | 47.4 | 19.444 |
| 300 | 13.7748 | 46.9 | 60.3 | 50.3 | 20.937 |
| 350 | 13.8176 | 46.1 | 63.4 | 52.3 | 22.021 |
| 400 | 13.8625 | 45.3 | 66.0 | 53.7 | 22.837 |
| 450 | 13.9091 | 44.5 | 68.2 | 54.7 | 23.474 |
| 500 | 13.9572 | 43.7 | 70.2 | 55.4 | 23.988 |
| 600 | 14.0582 | 42.1 | 73.9 | 56.5 | 24.786 |
| 700 | 14.1650 | 40.5 | 77.4 | 57.1 | 25.406 |
| 800 | 14.2773 | 38.9 | 80.9 | 57.5 | 25.936 |
| 900 | 14.3961 | 37.2 | 84.6 | 57.8 | 26.424 |

By 1000 K the least free energy has left the volumes in the fit, and no value is given.

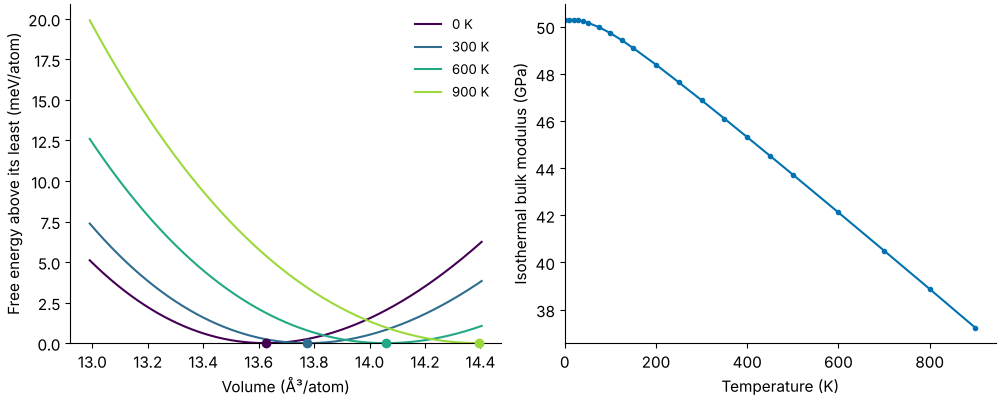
The fitted quasi-harmonic free energy of S4 against volume, each curve measured from its own lowest value, with a dot on each minimum that lies inside the range (left). The bulk modulus is the curvature at the minimum (right).

#### Error bars

The first-order calculation was repeated with a supercell of 198 atoms, a mesh of 6×6×6 and strains of ±1.0%. Its lowest mode is 0.45i THz. At 300 K the two runs give the following.

| Run | α along a (10⁻⁶/K) | along b | along c | α volume | γ = αBV/Cv | Static B (GPa) | Cp (J/(K mol of atoms)) | Entropy (J/(K mol of atoms)) |
| --- | --- | --- | --- | --- | --- | --- | --- | --- |
| Main | 23.88 | 17.85 | 8.90 | 50.31 | 1.02 | 51.15 | 20.71 | 22.13 |
| Repeated | 24.00 | 16.91 | 9.87 | 49.66 | 1.01 | 51.35 | 20.70 | 22.15 |

The fit over volume was repeated without an outer volume.

| Fit | B (GPa) | α volume (10⁻⁶/K) |
| --- | --- | --- |
| All volumes | 46.88 | 60.35 |
| Without the smallest | 45.16 | 61.72 |
| Without the largest | 48.65 | 55.56 |

The potential was tested against r²SCAN+rVV10 in a cell of 33 atoms of S4, at rest and with every atom moved at random by about 0.06 Å along each axis, one way and then the opposite way. The part of the forces that changes sign is harmonic, and the part that keeps its sign is anharmonic.

| Part | DFT's rms force (eV/Å) | The potential's over DFT's, by least squares | Rms miss |
| --- | --- | --- | --- |
| Harmonic | 1.0189 | 1.00 | 3% |
| Anharmonic | 0.2077 | 0.98 | 4% |

Scaling each set of constants to match DFT gives a further row. The expansion goes as the cubic constants over the square of the harmonic ones, γ as their plain ratio, B as the harmonic ones, and the entropy as −1.5R times their logarithm.

| Value | Source | Arithmetic | Change |
| --- | --- | --- | --- |
| Volume expansion, first order (10⁻⁶/K) | supercell, mesh and strain | 49.66 − 50.31 | −0.65 |
| Volume expansion, first order (10⁻⁶/K) | the two theories | 60.35 − 50.31 | 10.04 |
| Volume expansion, first order (10⁻⁶/K) | the potential against DFT | 50.31 × (1.00²/0.98 − 1) | 1.03 |
| Volume expansion, quasi-harmonic over volume (10⁻⁶/K) | the two theories | 50.31 − 60.35 | −10.04 |
| Volume expansion, quasi-harmonic over volume (10⁻⁶/K) | the fit's range | 55.56 − 60.35 | −4.79 |
| Volume expansion, quasi-harmonic over volume (10⁻⁶/K) | the potential against DFT | 60.35 × (1.00²/0.98 − 1) | 1.23 |
| Grüneisen parameter, αBV/Cv | supercell, mesh and strain | 1.01 − 1.02 | −0.01 |
| Grüneisen parameter, αBV/Cv | the two theories | 10.04 × 0.0203, which is BV/Cv in 10⁶ K | 0.20 |
| Grüneisen parameter, αBV/Cv | the potential against DFT | 1.02 × (1.00/0.98 − 1) | 0.02 |
| Cp (J/(K mol of atoms)) | supercell, mesh and strain | 20.70 − 20.71 | −0.01 |
| Cp (J/(K mol of atoms)) | the expansion's bar | 2 × 10.11/50.31 × 0.33, which is Cp − Cv | 0.13 |
| Vibrational entropy (J/(K mol of atoms)) | supercell, mesh and strain | 22.15 − 22.13 | 0.02 |
| Vibrational entropy (J/(K mol of atoms)) | the potential against DFT | 1.5R × ln 1.00 | 0.00 |
| Static bulk modulus (GPa) | supercell, mesh and strain | 51.35 − 51.15 | 0.20 |
| Static bulk modulus (GPa) | the potential against DFT | 51.15 × (1/1.00 − 1) | 0.00 |
| Bulk modulus, quasi-harmonic over volume (GPa) | the fit's range | 48.65 − 46.88 | 1.77 |
| Bulk modulus, quasi-harmonic over volume (GPa) | the potential against DFT | 46.88 × (1/1.00 − 1) | 0.00 |

A value's bar is the root of the sum of the squares of its changes, and at least one in the last place that is printed.

### The polymorph's values

| At 300 K | Value | Error bar | The bar covers |
| --- | --- | --- | --- |
| Volume expansion, first order (10⁻⁶/K) | 50.3 | ±10.1 | supercell, mesh and strain; the two theories; the potential against DFT |
| Volume expansion, quasi-harmonic over volume (10⁻⁶/K) | 60.3 | ±11.2 | the two theories; the fit's range; the potential against DFT |
| Grüneisen parameter, αBV/Cv | 1.02 | ±0.20 | supercell, mesh and strain; the two theories; the potential against DFT |
| Cp (J/(K mol of atoms)) | 20.71 | ±0.13 | supercell, mesh and strain; the expansion's bar |
| Vibrational entropy (J/(K mol of atoms)) | 22.13 | ±0.02 | supercell, mesh and strain; the potential against DFT |
| Static bulk modulus (GPa) | 51.2 | ±0.2 | supercell, mesh and strain; the potential against DFT |
| Bulk modulus, quasi-harmonic over volume (GPa) | 46.9 | ±1.8 | the fit's range; the potential against DFT |
| Cp (J/(g K)) | 0.728 | ±0.005 | supercell, mesh and strain; the expansion's bar |
| Debye temperature of the hot limit, from the mean square frequency (K) | 665 | not calculated | nothing |

The linear expansion of S4 at 300 K, to first order and in 10⁻⁶/K, is:

| Run | Along a | Along b | Along c | Least principal value | Middle | Greatest |
| --- | --- | --- | --- | --- | --- | --- |
| Main | 23.9 | 17.9 | 8.9 | 8.5 | 17.9 | 24.0 |
| Repeated with other settings | 24.0 | 16.9 | 9.9 | 8.7 | 16.9 | 24.0 |

As a test, six supercells were drawn from the harmonic phonons' own distribution of displacements, with zero-point motion. This is the rms force that the harmonic constants miss in them, as a share of the whole, at the first of 100, 300 and 600 K where it passes 40%. A large share need not shift an element's mean frequency much.

| T (K) | All atoms of S4 | O | Na | V | Sb | Ta |
| --- | --- | --- | --- | --- | --- | --- |
| 300 | 31% | 32% | 45% | 18% | 22% | 21% |
| 600 | 60% | 59% | 77% | 24% | 31% | 22% |

No bar covers anharmonicity beyond the quasi-harmonic level or the functional's error. The test against DFT enters only as overall ratios of the forces in a fixed cell, and strains nothing, so the potential's error can be far over these bars, most of all in the bulk modulus. In S4 60% of the rms force at 600 K isn't harmonic, so its values at that temperature and above are rough. For Na in S4 45% of the rms force isn't harmonic at 300 K, so that element's motion is rough from there. No separate long-range electric term is added to the phonons, so the splitting of longitudinal from transverse optical modes is missing at Γ and rough near it. Values above room temperature assume that the phase survives.

The route over volume fits a parabola to the phonons' free energy and entropy. On the same volumes, other polynomials give:

| T (K) | Fit | Volume expansion (10⁻⁶/K) | Bulk modulus (GPa) |
| --- | --- | --- | --- |
| 600 | Parabola, as above | 73.9 | 42.1 |
| 600 | Cubic | 103.0 | 30.5 |
| 600 | Quartic | 102.4 | 31.0 |

So these quasi-harmonic values hang on the fit's order, which no bar covers. The higher orders also follow the noise more, so they don't replace the parabola's.

## Inelastic neutron scattering of polymorph S4

The phonons here are calculated in the learned interatomic potential that was used for the structure search.

A neutron that creates a phonon loses that phonon's energy, so the scattering at each momentum transfer Q maps the spectrum. For one mode of angular frequency ω and eigenvector e, the strength is |Σ b·exp(−Q·U·Q/2)·(Q·e)/√m|²·(n + 1)·ħ/(2ω). Σ runs over the primitive cell's N atoms, b is the natural element's coherent scattering length in pymatgen's table, U the atom's mean square displacement, m its mass and n the mode's occupation. The dynamical matrix is taken at Q with the atoms' positions in its phases, so e already holds the phase factor through which the atoms interfere. S(Q, E) is the sum of the strengths in an energy bin, averaged over the directions of Q, and divided by N and by the bin's width. Modes under 0.1 THz are left out.

Polymorph S4's values are those of ordering S29 (Cm, 33 atoms) alone. It stands for 100% of the weight at 300 K, which is its own and that of any other orderings that weren't calculated and are assigned to it. It is periodic, so disorder among the sites isn't included.

### Polymorph S4

The phonons are the learned potential's, from a supercell of 396 atoms. In each of 40 shells of Q, 0.25 1/Å thick, 100 vectors were drawn at random. The table gives S(Q, E) in thousandths of fm² per meV and atom, averaged over ranges of Q in 1/Å. Empty rows are skipped. Below the optical modes the scattering comes from few of the vectors, and is the least sure. Warming fills the low modes, but its thermal factor also weakens every one-phonon line, so the warm spectrum can lie under the cold one at high energies.

| Energy (meV) | 20 K, Q 0 to 2 | 20 K, Q 2 to 4 | 20 K, Q 4 to 6 | 20 K, Q 6 to 8 | 20 K, Q 8 to 10 | 300 K, Q 2 to 10 |
| --- | --- | --- | --- | --- | --- | --- |
| 0.0 to 2.6 | 0.1 | 6.5 | 2.1 | 4.9 | 35.0 | 92.5 |
| 2.6 to 5.2 | 0.3 | 7.0 | 10.4 | 19.2 | 32.1 | 73.9 |
| 5.2 to 7.8 | 1.0 | 14.1 | 30.7 | 56.9 | 90.9 | 132.6 |
| 7.8 to 10.4 | 1.7 | 22.0 | 51.6 | 89.6 | 129.7 | 141.9 |
| 10.4 to 13.0 | 1.6 | 19.0 | 47.0 | 81.9 | 119.9 | 113.8 |
| 13.0 to 15.6 | 1.3 | 17.6 | 43.7 | 73.1 | 112.5 | 93.9 |
| 15.6 to 18.2 | 0.9 | 15.8 | 37.8 | 65.0 | 96.6 | 71.6 |
| 18.2 to 20.8 | 1.4 | 19.7 | 48.5 | 84.3 | 125.2 | 84.7 |
| 20.8 to 23.4 | 1.4 | 16.3 | 39.8 | 71.9 | 107.9 | 67.3 |
| 23.4 to 26.0 | 1.4 | 14.8 | 35.0 | 63.4 | 97.1 | 57.1 |
| 26.0 to 28.6 | 1.3 | 13.3 | 31.5 | 59.2 | 83.5 | 48.5 |
| 28.6 to 31.2 | 1.5 | 12.5 | 30.4 | 54.1 | 79.3 | 44.0 |
| 31.2 to 33.8 | 1.7 | 11.9 | 30.2 | 54.1 | 77.6 | 41.6 |
| 33.8 to 36.4 | 1.4 | 9.3 | 23.2 | 42.1 | 60.1 | 31.0 |
| 36.4 to 39.0 | 0.9 | 6.3 | 16.3 | 29.5 | 42.5 | 22.1 |
| 39.0 to 41.6 | 0.7 | 5.3 | 15.1 | 27.1 | 36.4 | 19.5 |
| 41.6 to 44.2 | 2.1 | 11.6 | 31.2 | 56.7 | 75.6 | 35.4 |
| 44.2 to 46.8 | 1.4 | 7.7 | 20.4 | 36.6 | 52.7 | 24.5 |
| 46.8 to 49.4 | 2.1 | 12.6 | 34.0 | 59.0 | 88.2 | 41.4 |
| 49.4 to 52.0 | 1.3 | 8.2 | 21.2 | 40.0 | 57.5 | 27.0 |
| 52.0 to 54.6 | 0.4 | 3.4 | 9.1 | 16.0 | 24.9 | 11.6 |
| 54.6 to 57.2 | 1.6 | 7.3 | 19.5 | 34.8 | 48.6 | 23.7 |
| 57.2 to 59.8 | 1.4 | 7.0 | 17.5 | 30.9 | 47.9 | 21.8 |
| 59.8 to 62.4 | 1.3 | 5.8 | 16.7 | 29.0 | 42.1 | 19.9 |
| 62.4 to 65.0 | 0.5 | 2.4 | 6.3 | 10.4 | 16.0 | 7.5 |
| 65.0 to 67.6 | 0.7 | 4.3 | 11.3 | 20.3 | 30.6 | 13.5 |
| 67.6 to 70.2 | 0.2 | 1.3 | 3.0 | 5.1 | 8.6 | 3.7 |
| 70.2 to 72.8 | 0.3 | 1.9 | 5.6 | 9.2 | 14.1 | 6.1 |
| 72.8 to 75.4 | 0.3 | 1.1 | 3.0 | 5.4 | 8.0 | 3.5 |
| 75.4 to 78.0 | 0.4 | 1.6 | 4.0 | 7.3 | 11.3 | 4.9 |
| 80.6 to 83.2 | 0.1 | 1.0 | 2.7 | 4.7 | 7.1 | 3.0 |
| 83.2 to 85.8 | 0.1 | 0.6 | 1.6 | 3.0 | 5.0 | 1.9 |
| 93.6 to 96.2 | 0.4 | 1.6 | 4.1 | 7.7 | 10.9 | 4.7 |
| 101.4 to 104.0 | 0.5 | 2.8 | 7.2 | 12.7 | 19.6 | 7.1 |
| 104.0 to 106.6 | 0.1 | 0.6 | 1.4 | 2.5 | 3.5 | 1.3 |
| 106.6 to 109.2 | 0.1 | 0.8 | 2.0 | 3.8 | 5.1 | 2.0 |
| 109.2 to 111.8 | 0.0 | 0.2 | 0.7 | 1.0 | 1.5 | 0.6 |

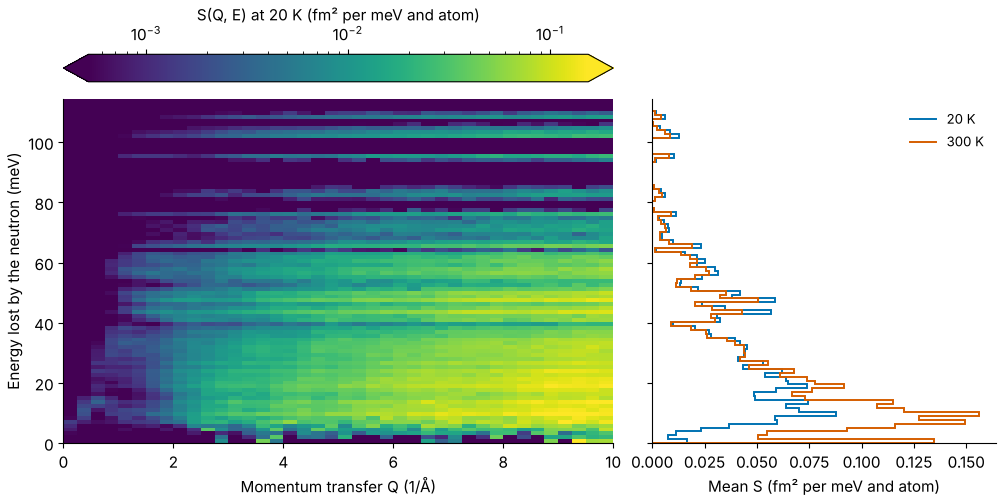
The coherent one-phonon scattering by a powder of S4 at 20 K (left, on a logarithmic scale), and its mean over Q from 2 to 10 1/Å at two temperatures (right). The speckle comes from sampling 100 vectors in each shell of Q.

These are the peaks of the mean spectrum at 20 K. A peak is a bin, 1.30 meV wide, that stands over three combined standard errors above the dip between it and any higher one. The search starts after the first bin that lies wholly above 0.1 THz, and at most the ten highest are listed.

| Energy (meV) | THz | S (fm² per meV and atom) | Standard error of S over ten batches of directions |
| --- | --- | --- | --- |
| 9.7 | 2.36 | 0.0880 | ±0.0009 |
| 13.6 | 3.30 | 0.0743 | ±0.0010 |
| 18.8 | 4.56 | 0.0739 | ±0.0008 |
| 24.0 | 5.81 | 0.0618 | ±0.0005 |
| 26.6 | 6.44 | 0.0530 | ±0.0009 |
| 31.8 | 7.70 | 0.0452 | ±0.0008 |
| 43.5 | 10.53 | 0.0565 | ±0.0010 |
| 47.4 | 11.47 | 0.0587 | ±0.0010 |
| 50.0 | 12.10 | 0.0418 | ±0.0006 |
| 56.5 | 13.67 | 0.0313 | ±0.0005 |

### Limits

As a test, six supercells were drawn from the harmonic phonons' own distribution of displacements, with zero-point motion. This is the rms force that the harmonic constants miss in them, as a share of the whole, at the first of 100, 300 and 600 K where it passes 40%. A large share need not shift an element's mean frequency much.

| T (K) | All atoms of S4 | O | Na | V | Sb | Ta |
| --- | --- | --- | --- | --- | --- | --- |
| 300 | 31% | 32% | 45% | 18% | 22% | 21% |
| 600 | 60% | 59% | 77% | 24% | 31% | 22% |

The bars cover the sampling alone. Incoherent scattering, absorption, scattering by several phonons and the modes' widths are left out, as is which Q and E an instrument can reach. In S4 60% of the rms force at 600 K isn't harmonic, so its values at that temperature and above are rough. For Na in S4 45% of the rms force isn't harmonic at 300 K, so that element's motion is rough from there. No separate long-range electric term is added to the phonons, so the splitting of longitudinal from transverse optical modes is missing at Γ and rough near it.

## Powder patterns and thermal motion of polymorph S4

DFT here is VASP in r²SCAN+rVV10.

The phonons here are calculated in the learned interatomic potential that was used for the structure search.

A powder pattern is how a laboratory would recognise the phase. The lines' places follow from the cell by Bragg's law, λ = 2d sin θ, and their strengths from the structure factor F = Σ f·exp(−2π² g·U·g)·exp(2πi g·r), summed over the atoms. Here g is the reciprocal vector of length 1/d, r an atom's place, U its tensor of mean square displacements, and f its scattering strength. For X-rays f starts at the atomic number and falls with sin θ/λ, and for neutrons it's a fixed length, which doesn't grow with the atomic number. Both come from standard tables for neutral, natural atoms. The wavelength is set to λ = 1.5406 Å (copper Kα₁) throughout.

Polymorph S4's values are those of ordering S29 (Cm, 33 atoms) alone. It stands for 100% of the weight at 300 K, which is its own and that of any other orderings that weren't calculated and are assigned to it. It is periodic, so disorder among the sites isn't included.

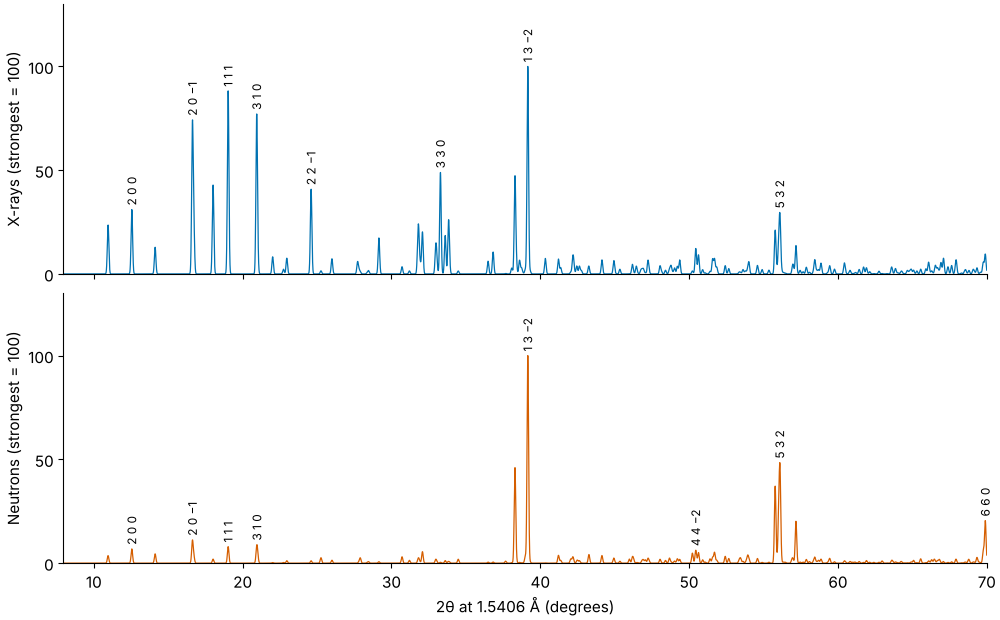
The calculated powder pattern of S4, for X-rays (top) and neutrons (bottom). Lines are given a full width of 0.12°, and some strong peaks are labelled, in the conventional cell of S4, by the reflection that adds the most at their top.

### Polymorph S4

DFT's static cell, in Cm, has a = 14.348, b = 9.771 and c = 6.411 Å, with α = 90.0°, β = 103.3° and γ = 90.0°. The thermal strain comes from the learned potential's phonons in twelve strained cells. To first order it is the elastic compliance times Σ E·γ/V, where E is a mode's energy with its zero-point part, γ its Grüneisen tensor and V the volume. At 300 K that gives 0.89%, 0.73% and 0.45% along a, b and c. The cell then has a = 14.476, b = 9.842 and c = 6.439 Å, with α = 90.0°, β = 103.3° and γ = 90.0°, which is 2.1% larger in volume. The fractional coordinates are left as DFT's.

#### Thermal motion

An atom of mass m has U = Σ E·e·e*/(m·ω²), averaged over the mesh's wave vectors and summed over the branches, where E is a mode's energy with its zero-point part and e the atom's part of its eigenvector. These come from the learned potential's harmonic phonons, on a mesh of 10×8×8. A finite mesh misses a little of the longest waves' motion. At 300 K the distinct sites have the following, in Å², with B = 8π²U for the mean.

| Element and Wyckoff letter | x | y | z | Least U | Middle | Greatest | Mean U | B |
| --- | --- | --- | --- | --- | --- | --- | --- | --- |
| O a | 0.1510 | 0.4999 | 0.0483 | 0.0060 | 0.0097 | 0.0101 | 0.0086 | 0.68 |
| O b | 0.9915 | 0.3586 | 0.7442 | 0.0064 | 0.0078 | 0.0152 | 0.0098 | 0.77 |
| O b | 0.9841 | 0.3603 | 0.1642 | 0.0063 | 0.0080 | 0.0185 | 0.0109 | 0.86 |
| O a | 0.8074 | 0.4999 | 0.3855 | 0.0062 | 0.0074 | 0.0092 | 0.0076 | 0.60 |
| O b | 0.3328 | 0.6418 | 0.3946 | 0.0064 | 0.0107 | 0.0144 | 0.0105 | 0.83 |
| O a | 0.2697 | 0.4999 | 0.7234 | 0.0078 | 0.0276 | 0.0394 | 0.0250 | 1.97 |
| O a | 0.4637 | 0.4999 | 0.7042 | 0.0070 | 0.0125 | 0.0194 | 0.0129 | 1.02 |
| O b | 0.6695 | 0.3537 | 0.0729 | 0.0061 | 0.0076 | 0.0091 | 0.0076 | 0.60 |
| O a | 0.5188 | 0.5000 | 0.2218 | 0.0078 | 0.0081 | 0.0092 | 0.0084 | 0.66 |
| O b | 0.6642 | 0.6502 | 0.5277 | 0.0062 | 0.0075 | 0.0089 | 0.0075 | 0.59 |
| Na a | 0.6423 | 0.4999 | 0.7858 | 0.0076 | 0.0088 | 0.0177 | 0.0114 | 0.90 |
| Na b | 0.8288 | 0.6663 | 0.1684 | 0.0089 | 0.0111 | 0.0154 | 0.0118 | 0.93 |
| Na b | 0.0016 | 0.1821 | 0.4467 | 0.0090 | 0.0135 | 0.0161 | 0.0129 | 1.01 |
| Na b | 0.1635 | 0.6769 | 0.2945 | 0.0076 | 0.0113 | 0.0141 | 0.0110 | 0.87 |
| Na b | 0.1578 | 0.3107 | 0.7966 | 0.0102 | 0.0138 | 0.0172 | 0.0137 | 1.08 |
| Na b | 0.0077 | 0.1695 | 0.9702 | 0.0083 | 0.0101 | 0.0119 | 0.0101 | 0.80 |
| Na a | 0.3308 | 0.5002 | 0.0945 | 0.0108 | 0.0149 | 0.0562 | 0.0273 | 2.15 |
| Na a | 0.9708 | 0.4998 | 0.4504 | 0.0084 | 0.0101 | 0.0113 | 0.0099 | 0.78 |
| Na b | 0.8282 | 0.3297 | 0.6183 | 0.0092 | 0.0111 | 0.0135 | 0.0113 | 0.89 |
| V a | 0.3491 | 0.5000 | 0.5582 | 0.0066 | 0.0073 | 0.0077 | 0.0072 | 0.57 |
| Sb a | 0.6639 | 0.5000 | 0.3005 | 0.0044 | 0.0046 | 0.0052 | 0.0047 | 0.37 |
| Ta a | 0.0176 | 0.5000 | 0.9709 | 0.0048 | 0.0049 | 0.0059 | 0.0052 | 0.41 |

| T (K) | Mean U of O | Mean U of Na | Mean U of V | Mean U of Sb | Mean U of Ta |
| --- | --- | --- | --- | --- | --- |
| 0 | 0.0036 | 0.0040 | 0.0017 | 0.0010 | 0.0009 |
| 100 | 0.0049 | 0.0056 | 0.0029 | 0.0018 | 0.0019 |
| 200 | 0.0075 | 0.0089 | 0.0050 | 0.0032 | 0.0035 |
| 300 | 0.0103 | 0.0127 | 0.0072 | 0.0047 | 0.0052 |
| 400 | 0.0133 | 0.0166 | 0.0095 | 0.0062 | 0.0069 |
| 600 | 0.0195 | 0.0245 | 0.0141 | 0.0093 | 0.0102 |
| 900 | 0.0289 | 0.0365 | 0.0210 | 0.0138 | 0.0153 |

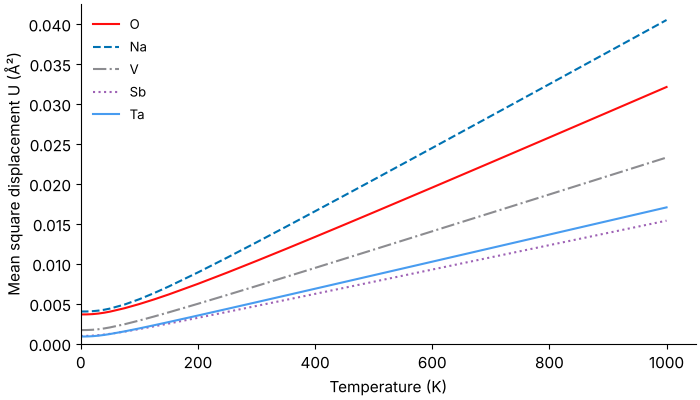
The harmonic mean square displacement along one direction in S4, averaged over directions and over each element's atoms. What remains at 0 K is zero-point motion.

#### The strongest X-ray line, worked through

For 1 3 −2, d = 2.2986 Å, so 2θ = 39.16° and sin θ/λ = 0.2175 per Å. Each element's sum is over its atoms in the calculated cell of 33, and holds their phases and thermal factors.

| Element | f (electrons) | Sum, real part | Imaginary part |
| --- | --- | --- | --- |
| O | 5.33 | −11.928 | −2.343 |
| Na | 8.09 | −12.938 | −4.394 |
| V | 16.46 | −0.226 | −0.948 |
| Sb | 39.93 | −0.948 | −0.263 |
| Ta | 60.42 | −0.920 | −0.337 |

Adding f times each sum gives |F| = 281.8 electrons. The line's strength is |F|² times the number of equivalent reflections, 4, times the Lorentz and polarisation factor (1 + cos²2θ)/(sin²θ·cos θ) = 15.1. Neutrons have the same form without the factor 1 + cos²2θ.

#### Lines

From 2θ = 3.1° to 70°, 167 distinct reflections reach 1% of the strongest for X-rays or for neutrons. These are the 150 strongest. Reflections that overlap are listed apart.

| h k l | d (Å) | 2θ (°) | Equivalents | X-ray F (electrons) | X-ray strength (strongest = 100) | Neutron F (fm) | Neutron strength (strongest = 100) |
| --- | --- | --- | --- | --- | --- | --- | --- |
| 1 1 0 | 8.0680 | 10.96 | 4 | 36.4 | 23.8 | 7.4 | 3.6 |
| 2 0 0 | 7.0452 | 12.55 | 2 | 67.7 | 31.3 | 16.4 | 6.9 |
| 0 0 1 | 6.2678 | 14.12 | 2 | 49.1 | 13.0 | 14.9 | 4.5 |
| 2 0 −1 | 5.3288 | 16.62 | 2 | 134.5 | 69.9 | 26.8 | 10.5 |
| 1 1 −1 | 5.2997 | 16.71 | 4 | 54.7 | 22.9 | 10.6 | 3.2 |
| 0 2 0 | 4.9209 | 18.01 | 2 | 114.9 | 43.3 | 12.4 | 1.9 |
| 1 1 1 | 4.6609 | 19.03 | 4 | 123.4 | 89.1 | 18.8 | 8.0 |
| 3 1 0 | 4.2386 | 20.94 | 4 | 124.1 | 73.9 | 19.1 | 6.9 |
| 2 0 1 | 4.2262 | 21.00 | 2 | 57.9 | 8.0 | 19.8 | 3.7 |
| 2 2 0 | 4.0340 | 22.02 | 4 | 43.9 | 8.3 | 4.0 | 0.3 |
| 3 1 −1 | 3.9068 | 22.74 | 4 | 23.8 | 2.3 | 4.4 | 0.3 |
| 0 2 1 | 3.8693 | 22.97 | 4 | 44.0 | 7.7 | 8.7 | 1.2 |
| 2 2 −1 | 3.6160 | 24.60 | 4 | 109.6 | 41.2 | 9.1 | 1.1 |
| 4 0 0 | 3.5226 | 25.26 | 2 | 30.6 | 1.5 | 20.1 | 2.6 |
| 4 0 −1 | 3.4245 | 26.00 | 2 | 69.6 | 7.4 | 15.2 | 1.4 |
| 3 1 1 | 3.2155 | 27.72 | 4 | 46.1 | 5.7 | 1.4 | 0.0 |
| 2 2 1 | 3.2053 | 27.81 | 4 | 26.3 | 1.8 | 7.3 | 0.6 |
| 1 3 0 | 3.1950 | 27.90 | 4 | 19.0 | 0.9 | 15.2 | 2.5 |
| 0 0 2 | 3.1339 | 28.46 | 2 | 34.8 | 1.5 | 11.4 | 0.7 |
| 1 1 −2 | 3.0606 | 29.15 | 4 | 85.5 | 17.5 | 8.3 | 0.7 |
| 1 3 −1 | 2.9091 | 30.71 | 4 | 40.5 | 3.5 | 18.5 | 3.1 |
| 4 2 0 | 2.8642 | 31.20 | 4 | 26.7 | 1.5 | 12.5 | 1.4 |
| 3 1 −2 | 2.8140 | 31.77 | 4 | 70.6 | 9.9 | 9.5 | 0.8 |
| 4 2 −1 | 2.8111 | 31.81 | 4 | 66.6 | 8.8 | 10.0 | 0.8 |
| 4 0 1 | 2.8081 | 31.84 | 2 | 97.8 | 9.5 | 18.3 | 1.4 |
| 1 1 2 | 2.7994 | 31.94 | 4 | 45.5 | 4.1 | 6.4 | 0.3 |
| 1 3 1 | 2.7878 | 32.08 | 4 | 102.2 | 20.4 | 25.9 | 5.5 |
| 5 1 −1 | 2.7144 | 32.97 | 4 | 79.6 | 11.6 | 14.4 | 1.6 |
| 5 1 0 | 2.7091 | 33.04 | 4 | 59.9 | 6.6 | 8.7 | 0.6 |
| 3 3 0 | 2.6893 | 33.29 | 4 | 165.7 | 49.4 | 7.3 | 0.4 |
| 4 0 −2 | 2.6644 | 33.61 | 2 | 145.7 | 18.7 | 18.0 | 1.2 |
| 2 2 −2 | 2.6498 | 33.80 | 4 | 36.0 | 2.3 | 8.1 | 0.5 |
| 2 0 2 | 2.6469 | 33.84 | 2 | 162.6 | 22.9 | 7.4 | 0.2 |
| 0 2 2 | 2.6426 | 33.90 | 4 | 43.2 | 3.2 | 7.9 | 0.5 |
| 3 3 −1 | 2.5987 | 34.49 | 4 | 29.4 | 1.4 | 16.1 | 1.9 |
| 0 4 0 | 2.4604 | 36.49 | 2 | 91.9 | 6.2 | 12.3 | 0.5 |
| 4 2 1 | 2.4385 | 36.83 | 4 | 86.0 | 10.7 | 9.1 | 0.5 |
| 3 3 1 | 2.3612 | 38.08 | 4 | 46.3 | 2.9 | 6.4 | 0.3 |
| 6 0 0 | 2.3484 | 38.30 | 2 | 264.5 | 46.3 | 123.8 | 45.9 |
| 4 2 −2 | 2.3434 | 38.38 | 4 | 65.8 | 5.7 | 15.2 | 1.4 |
| 2 2 2 | 2.3305 | 38.60 | 4 | 71.4 | 6.6 | 7.9 | 0.4 |
| 2 4 0 | 2.3228 | 38.74 | 4 | 46.3 | 2.8 | 4.8 | 0.1 |
| 5 1 1 | 2.3082 | 38.99 | 4 | 39.0 | 1.9 | 22.7 | 3.0 |
| 3 1 2 | 2.3022 | 39.10 | 4 | 40.6 | 2.1 | 11.5 | 0.8 |
| 1 3 −2 | 2.2986 | 39.16 | 4 | 281.8 | 100.0 | 131.9 | 100.0 |
| 2 4 −1 | 2.2342 | 40.34 | 4 | 80.0 | 7.6 | 4.5 | 0.1 |
| 3 3 −2 | 2.1884 | 41.22 | 4 | 80.2 | 7.2 | 26.8 | 3.8 |
| 1 3 2 | 2.1807 | 41.37 | 4 | 52.0 | 3.0 | 15.9 | 1.3 |
| 6 2 −1 | 2.1472 | 42.05 | 4 | 27.9 | 0.8 | 19.8 | 2.0 |
| 2 0 −3 | 2.1413 | 42.17 | 2 | 50.8 | 1.4 | 16.7 | 0.7 |
| 5 3 −1 | 2.1403 | 42.19 | 4 | 73.3 | 5.7 | 20.8 | 2.2 |
| 5 3 0 | 2.1375 | 42.25 | 4 | 60.6 | 3.9 | 9.8 | 0.5 |
| 6 0 −2 | 2.1280 | 42.44 | 2 | 83.6 | 3.7 | 11.4 | 0.3 |
| 6 2 0 | 2.1193 | 42.63 | 4 | 60.2 | 3.8 | 15.5 | 1.2 |
| 4 0 2 | 2.1131 | 42.76 | 2 | 56.3 | 1.6 | 5.2 | 0.1 |
| 1 1 −3 | 2.0905 | 43.24 | 4 | 44.7 | 2.0 | 12.2 | 0.7 |
| 0 0 3 | 2.0893 | 43.27 | 2 | 62.7 | 2.0 | 38.3 | 3.5 |
| 6 0 1 | 2.0501 | 44.14 | 2 | 83.8 | 3.4 | 35.9 | 3.0 |
| 3 1 −3 | 2.0500 | 44.14 | 4 | 59.9 | 3.5 | 12.0 | 0.7 |
| 7 1 −1 | 2.0153 | 44.94 | 4 | 82.5 | 6.3 | 21.8 | 2.1 |
| 4 4 −1 | 1.9984 | 45.34 | 4 | 50.3 | 2.3 | 14.4 | 0.9 |
| 7 1 0 | 1.9720 | 45.98 | 4 | 8.1 | 0.1 | 21.3 | 2.0 |
| 2 2 −3 | 1.9639 | 46.19 | 4 | 72.0 | 4.5 | 24.7 | 2.6 |
| 1 1 3 | 1.9608 | 46.26 | 4 | 25.0 | 0.5 | 19.7 | 1.7 |
| 6 2 −2 | 1.9534 | 46.45 | 4 | 66.3 | 3.8 | 8.4 | 0.3 |
| 4 2 2 | 1.9413 | 46.76 | 4 | 44.5 | 1.7 | 4.8 | 0.1 |
| 2 4 −2 | 1.9381 | 46.84 | 4 | 44.6 | 1.7 | 16.5 | 1.1 |
| 0 4 2 | 1.9347 | 46.93 | 4 | 51.7 | 2.2 | 18.4 | 1.4 |
| 5 3 −2 | 1.9294 | 47.06 | 4 | 25.9 | 0.6 | 19.4 | 1.6 |
| 0 2 3 | 1.9227 | 47.24 | 4 | 83.0 | 5.7 | 22.5 | 2.1 |
| 6 2 1 | 1.8922 | 48.04 | 4 | 69.7 | 3.9 | 21.5 | 1.9 |
| 1 5 −1 | 1.8788 | 48.41 | 4 | 48.1 | 1.8 | 18.2 | 1.3 |
| 7 1 −2 | 1.8692 | 48.67 | 4 | 53.2 | 2.2 | 24.8 | 2.4 |
| 5 1 −3 | 1.8654 | 48.78 | 4 | 71.2 | 3.9 | 11.2 | 0.5 |
| 5 1 2 | 1.8568 | 49.02 | 4 | 62.0 | 2.9 | 16.2 | 1.0 |
| 4 4 1 | 1.8502 | 49.21 | 4 | 70.0 | 3.7 | 23.4 | 2.1 |
| 1 5 1 | 1.8446 | 49.37 | 4 | 95.2 | 6.8 | 21.7 | 1.8 |
| 3 5 0 | 1.8153 | 50.22 | 4 | 45.1 | 1.5 | 36.1 | 4.9 |
| 4 4 −2 | 1.8080 | 50.43 | 4 | 107.4 | 8.2 | 33.0 | 4.0 |
| 8 0 −1 | 1.8070 | 50.47 | 2 | 114.7 | 4.7 | 36.6 | 2.5 |
| 2 4 2 | 1.8016 | 50.63 | 4 | 114.7 | 9.3 | 37.2 | 5.1 |
| 1 3 −3 | 1.7923 | 50.91 | 4 | 54.7 | 2.1 | 21.0 | 1.6 |
| 6 0 −3 | 1.7763 | 51.40 | 2 | 60.9 | 1.3 | 34.0 | 2.1 |
| 7 1 1 | 1.7706 | 51.58 | 4 | 102.7 | 7.1 | 27.7 | 2.7 |
| 3 3 −3 | 1.7666 | 51.70 | 4 | 103.2 | 7.2 | 38.1 | 5.2 |
| 2 2 3 | 1.7627 | 51.82 | 4 | 48.5 | 1.6 | 13.6 | 0.7 |
| 8 0 0 | 1.7613 | 51.87 | 2 | 79.0 | 2.1 | 22.2 | 0.9 |
| 7 3 −1 | 1.7439 | 52.42 | 4 | 78.7 | 4.0 | 30.8 | 3.3 |
| 3 1 3 | 1.7367 | 52.66 | 4 | 63.6 | 2.6 | 25.5 | 2.2 |
| 7 3 0 | 1.7156 | 53.36 | 4 | 36.6 | 0.8 | 20.7 | 1.4 |
| 6 4 −1 | 1.7130 | 53.44 | 4 | 28.0 | 0.5 | 21.8 | 1.6 |
| 1 3 3 | 1.7079 | 53.62 | 4 | 58.6 | 2.1 | 16.1 | 0.9 |
| 6 4 0 | 1.6987 | 53.93 | 4 | 56.8 | 2.0 | 31.8 | 3.4 |
| 8 2 −1 | 1.6963 | 54.02 | 4 | 94.3 | 5.4 | 22.0 | 1.6 |
| 1 5 −2 | 1.6798 | 54.59 | 4 | 83.6 | 4.2 | 26.3 | 2.3 |
| 6 2 −3 | 1.6710 | 54.90 | 4 | 60.3 | 2.1 | 10.7 | 0.4 |
| 8 2 0 | 1.6582 | 55.36 | 4 | 56.5 | 1.8 | 11.9 | 0.4 |
| 7 3 −2 | 1.6468 | 55.78 | 4 | 191.4 | 20.7 | 108.2 | 36.8 |
| 5 3 −3 | 1.6443 | 55.87 | 4 | 72.6 | 3.0 | 25.6 | 2.1 |
| 0 6 0 | 1.6403 | 56.02 | 2 | 229.3 | 14.8 | 119.5 | 22.3 |
| 5 3 2 | 1.6379 | 56.11 | 4 | 211.7 | 25.1 | 116.2 | 42.0 |
| 3 5 −2 | 1.6354 | 56.20 | 4 | 57.7 | 1.9 | 13.0 | 0.5 |
| 2 4 −3 | 1.6158 | 56.95 | 4 | 61.8 | 2.1 | 22.1 | 1.5 |
| 5 5 −1 | 1.6149 | 56.98 | 4 | 68.2 | 2.5 | 16.3 | 0.8 |
| 2 0 −4 | 1.6098 | 57.18 | 2 | 200.6 | 10.8 | 113.4 | 19.4 |
| 6 4 −2 | 1.6098 | 57.18 | 4 | 74.3 | 3.0 | 16.1 | 0.8 |
| 4 4 2 | 1.6027 | 57.45 | 4 | 52.2 | 1.4 | 5.2 | 0.1 |
| 0 4 3 | 1.5921 | 57.87 | 4 | 79.2 | 3.3 | 24.5 | 1.8 |
| 7 3 1 | 1.5779 | 58.44 | 4 | 98.2 | 4.9 | 27.4 | 2.2 |
| 1 1 −4 | 1.5776 | 58.45 | 4 | 59.7 | 1.8 | 13.8 | 0.6 |
| 6 4 1 | 1.5748 | 58.57 | 4 | 55.6 | 1.6 | 14.8 | 0.6 |
| 4 0 −4 | 1.5718 | 58.69 | 2 | 90.0 | 2.0 | 30.4 | 1.3 |
| 2 6 −1 | 1.5679 | 58.85 | 4 | 95.2 | 4.6 | 23.0 | 1.5 |
| 3 3 3 | 1.5536 | 59.45 | 4 | 87.9 | 3.8 | 27.3 | 2.1 |
| 9 1 0 | 1.5461 | 59.76 | 4 | 69.6 | 2.3 | 15.4 | 0.7 |
| 9 1 −2 | 1.5310 | 60.42 | 4 | 70.2 | 2.3 | 11.1 | 0.3 |
| 2 2 −4 | 1.5303 | 60.45 | 4 | 61.0 | 1.8 | 5.8 | 0.1 |
| 7 1 2 | 1.5220 | 60.81 | 4 | 59.9 | 1.7 | 17.1 | 0.8 |
| 5 1 −4 | 1.5083 | 61.42 | 4 | 69.2 | 2.2 | 17.0 | 0.8 |
| 5 1 3 | 1.5019 | 61.71 | 4 | 57.0 | 1.5 | 9.8 | 0.3 |
| 1 1 4 | 1.5016 | 61.73 | 4 | 65.5 | 1.9 | 6.1 | 0.1 |
| 4 2 −4 | 1.4975 | 61.91 | 4 | 69.8 | 2.2 | 18.4 | 0.9 |
| 8 2 −3 | 1.4617 | 63.60 | 4 | 88.0 | 3.3 | 21.1 | 1.1 |
| 8 4 −1 | 1.4564 | 63.86 | 4 | 78.9 | 2.6 | 14.4 | 0.5 |
| 6 4 −3 | 1.4405 | 64.65 | 4 | 61.7 | 1.6 | 8.6 | 0.2 |
| 3 5 −3 | 1.4352 | 64.92 | 4 | 72.3 | 2.1 | 15.0 | 0.6 |
| 8 4 0 | 1.4321 | 65.08 | 4 | 67.6 | 1.8 | 23.2 | 1.3 |
| 9 1 1 | 1.4278 | 65.30 | 4 | 60.8 | 1.5 | 9.7 | 0.2 |
| 7 5 −1 | 1.4228 | 65.56 | 4 | 76.9 | 2.3 | 29.2 | 2.1 |
| 4 6 1 | 1.4161 | 65.91 | 4 | 79.6 | 2.5 | 10.5 | 0.3 |
| 9 3 0 | 1.4129 | 66.08 | 4 | 107.4 | 4.5 | 16.8 | 0.7 |
| 10 0 −2 | 1.4119 | 66.13 | 2 | 97.8 | 1.9 | 21.2 | 0.5 |
| 8 4 −2 | 1.4056 | 66.46 | 4 | 20.2 | 0.2 | 26.2 | 1.7 |
| 9 1 −3 | 1.4042 | 66.54 | 4 | 66.0 | 1.7 | 15.0 | 0.5 |
| 8 0 2 | 1.4041 | 66.55 | 2 | 108.3 | 2.2 | 7.8 | 0.1 |
| 9 3 −2 | 1.4014 | 66.69 | 4 | 84.3 | 2.7 | 22.4 | 1.2 |
| 4 6 −2 | 1.3971 | 66.92 | 4 | 120.0 | 5.4 | 6.1 | 0.1 |
| 7 3 2 | 1.3943 | 67.07 | 4 | 62.3 | 1.5 | 16.8 | 0.7 |
| 2 6 2 | 1.3939 | 67.09 | 4 | 129.1 | 6.3 | 7.4 | 0.1 |
| 10 2 −1 | 1.3888 | 67.38 | 4 | 72.4 | 2.0 | 9.3 | 0.2 |
| 7 1 −4 | 1.3882 | 67.41 | 4 | 67.4 | 1.7 | 8.7 | 0.2 |
| 5 3 −4 | 1.3840 | 67.64 | 4 | 105.4 | 4.1 | 16.5 | 0.6 |
| 5 3 3 | 1.3788 | 67.93 | 4 | 72.7 | 1.9 | 28.5 | 1.9 |
| 1 3 4 | 1.3785 | 67.95 | 4 | 110.8 | 4.5 | 3.7 | 0.0 |
| 5 5 −3 | 1.3672 | 68.58 | 4 | 69.7 | 1.7 | 13.1 | 0.4 |
| 5 5 2 | 1.3633 | 68.81 | 4 | 61.6 | 1.4 | 20.2 | 0.9 |
| 1 7 1 | 1.3587 | 69.08 | 4 | 74.2 | 2.0 | 13.9 | 0.4 |
| 6 2 3 | 1.3542 | 69.34 | 4 | 89.3 | 2.8 | 34.2 | 2.7 |
| 3 7 0 | 1.3469 | 69.77 | 4 | 112.6 | 4.4 | 50.1 | 5.7 |
| 6 6 0 | 1.3447 | 69.90 | 4 | 165.8 | 9.5 | 94.9 | 20.4 |

### Limits

As a test, six supercells were drawn from the harmonic phonons' own distribution of displacements, with zero-point motion. This is the rms force that the harmonic constants miss in them, as a share of the whole, at the first of 100, 300 and 600 K where it passes 40%. A large share need not shift an element's mean frequency much.

| T (K) | All atoms of S4 | O | Na | V | Sb | Ta |
| --- | --- | --- | --- | --- | --- | --- |
| 300 | 31% | 32% | 45% | 18% | 22% | 21% |
| 600 | 60% | 59% | 77% | 24% | 31% | 22% |

Texture, absorption, anomalous scattering and diffuse scattering are left out. Each ordering is periodic, so lines that come only from its order would be weaker, broader or absent in a disordered sample. In S4 60% of the rms force at 600 K isn't harmonic, so its values at that temperature and above are rough. For Na in S4 45% of the rms force isn't harmonic at 300 K, so that element's motion is rough from there. No separate long-range electric term is added to the phonons, so the splitting of longitudinal from transverse optical modes is missing at Γ and rough near it.

## Local structure and the atoms' vibrations of polymorph S4

The phonons here are calculated in the learned interatomic potential that was used for the structure search.

Total scattering and X-ray absorption fine structure see distances between atoms, blurred by vibration. Neighbours tend to move together, so the blur is less than their separate motions would give. For two atoms joined by the unit vector d, the mean square relative displacement is σ² = d·U₁·d + d·U₂·d − 2⟨(d·u₁)(d·u₂)⟩, where U is an atom's own mean square displacement and the last term is summed over all the phonons with their phases.

Polymorph S4's values are those of ordering S29 (Cm, 33 atoms) alone. It stands for 100% of the weight at 300 K, which is its own and that of any other orderings that weren't calculated and are assigned to it. It is periodic, so disorder among the sites isn't included.

### Polymorph S4

The phonons are the learned potential's, from a supercell of 396 atoms and a mesh of 10×8×8 wave vectors. Distances are those of its static structure, with no thermal expansion.

#### Near contacts

Each row is a set of contacts that symmetry makes equal, in the first shell of its two elements. Two elements are listed if their shortest distance is within 1.25 times the larger of their nearest-neighbour distances. A shell ends at the widest gap in their distances that begins within 1.35 times the shortest. σ² is in Å². The last column is the share of the two atoms' separate motion at 300 K that their moving together removes.

| Pair | Length (Å) | In the primitive cell | σ² at 20 K | σ² at 100 K | σ² at 200 K | σ² at 300 K | σ² at 450 K | σ² at 600 K | Correlation |
| --- | --- | --- | --- | --- | --- | --- | --- | --- | --- |
| Na–O | 2.202 | 2 | 0.0047 | 0.0049 | 0.0058 | 0.0072 | 0.0097 | 0.0124 | 60% |
| Na–O | 2.206 | 2 | 0.0048 | 0.0049 | 0.0059 | 0.0073 | 0.0099 | 0.0126 | 59% |
| Na–O | 2.237 | 2 | 0.0049 | 0.0052 | 0.0062 | 0.0078 | 0.0106 | 0.0137 | 58% |
| Na–O | 2.250 | 2 | 0.0053 | 0.0055 | 0.0068 | 0.0086 | 0.0118 | 0.0153 | 53% |
| Na–O | 2.255 | 2 | 0.0050 | 0.0052 | 0.0062 | 0.0077 | 0.0105 | 0.0135 | 50% |
| Na–O | 2.261 | 2 | 0.0055 | 0.0058 | 0.0073 | 0.0094 | 0.0130 | 0.0168 | 59% |
| Na–O | 2.285 | 2 | 0.0053 | 0.0056 | 0.0069 | 0.0088 | 0.0122 | 0.0157 | 50% |
| Na–O | 2.293 | 2 | 0.0055 | 0.0059 | 0.0075 | 0.0097 | 0.0134 | 0.0174 | 49% |
| Na–O | 2.295 | 2 | 0.0053 | 0.0055 | 0.0068 | 0.0087 | 0.0119 | 0.0153 | 45% |
| Na–O | 2.301 | 2 | 0.0053 | 0.0057 | 0.0070 | 0.0090 | 0.0124 | 0.0161 | 44% |
| Na–O | 2.302 | 2 | 0.0055 | 0.0058 | 0.0073 | 0.0094 | 0.0130 | 0.0168 | 47% |
| Na–O | 2.304 | 2 | 0.0057 | 0.0060 | 0.0076 | 0.0099 | 0.0137 | 0.0178 | 48% |
| Na–O | 2.307 | 1 | 0.0054 | 0.0059 | 0.0078 | 0.0102 | 0.0142 | 0.0185 | 42% |
| Na–O | 2.311 | 2 | 0.0055 | 0.0059 | 0.0075 | 0.0096 | 0.0134 | 0.0173 | 45% |
| Na–O | 2.321 | 2 | 0.0062 | 0.0068 | 0.0090 | 0.0120 | 0.0168 | 0.0219 | 46% |
| Na–O | 2.325 | 1 | 0.0066 | 0.0076 | 0.0106 | 0.0144 | 0.0205 | 0.0268 | 57% |
| Na–O | 2.327 | 2 | 0.0058 | 0.0062 | 0.0079 | 0.0104 | 0.0144 | 0.0187 | 44% |
| Na–O | 2.328 | 2 | 0.0062 | 0.0067 | 0.0088 | 0.0116 | 0.0163 | 0.0212 | 47% |
| Na–O | 2.339 | 2 | 0.0059 | 0.0063 | 0.0081 | 0.0106 | 0.0148 | 0.0192 | 40% |
| Na–O | 2.339 | 2 | 0.0058 | 0.0063 | 0.0082 | 0.0107 | 0.0149 | 0.0193 | 42% |
| Na–O | 2.347 | 2 | 0.0057 | 0.0062 | 0.0079 | 0.0103 | 0.0143 | 0.0186 | 40% |
| Na–O | 2.349 | 2 | 0.0065 | 0.0071 | 0.0096 | 0.0127 | 0.0180 | 0.0235 | 45% |
| Na–O | 2.362 | 2 | 0.0066 | 0.0072 | 0.0097 | 0.0130 | 0.0184 | 0.0240 | 45% |
| Na–O | 2.366 | 2 | 0.0060 | 0.0069 | 0.0094 | 0.0126 | 0.0177 | 0.0231 | 28% |
| Na–O | 2.383 | 2 | 0.0065 | 0.0078 | 0.0115 | 0.0159 | 0.0227 | 0.0298 | 32% |
| Na–O | 2.384 | 2 | 0.0066 | 0.0073 | 0.0100 | 0.0135 | 0.0191 | 0.0250 | 37% |
| Na–O | 2.385 | 2 | 0.0074 | 0.0083 | 0.0116 | 0.0157 | 0.0225 | 0.0294 | 39% |
| Na–O | 2.387 | 2 | 0.0068 | 0.0080 | 0.0117 | 0.0160 | 0.0229 | 0.0299 | 26% |
| Na–O | 2.413 | 2 | 0.0073 | 0.0081 | 0.0114 | 0.0155 | 0.0222 | 0.0290 | 38% |
| Na–O | 2.427 | 2 | 0.0068 | 0.0077 | 0.0105 | 0.0141 | 0.0201 | 0.0262 | 34% |
| Na–O | 2.456 | 1 | 0.0112 | 0.0210 | 0.0378 | 0.0553 | 0.0819 | 0.1087 | 11% |
| Na–O | 2.501 | 2 | 0.0075 | 0.0094 | 0.0144 | 0.0201 | 0.0290 | 0.0381 | 15% |
| Na–O | 2.503 | 2 | 0.0076 | 0.0088 | 0.0126 | 0.0172 | 0.0247 | 0.0324 | 20% |
| Na–O | 2.555 | 1 | 0.0084 | 0.0117 | 0.0191 | 0.0272 | 0.0397 | 0.0524 | 9% |
| Na–O | 2.557 | 2 | 0.0096 | 0.0124 | 0.0195 | 0.0276 | 0.0403 | 0.0532 | 6% |
| Na–O | 2.580 | 2 | 0.0093 | 0.0114 | 0.0175 | 0.0246 | 0.0357 | 0.0471 | 19% |
| Na–O | 2.607 | 2 | 0.0116 | 0.0180 | 0.0309 | 0.0447 | 0.0660 | 0.0875 | −2% |
| Na–O | 2.676 | 2 | 0.0076 | 0.0103 | 0.0161 | 0.0227 | 0.0330 | 0.0434 | −2% |
| Na–O | 2.805 | 1 | 0.0139 | 0.0278 | 0.0508 | 0.0747 | 0.1109 | 0.1474 | −18% |
| V–O | 1.695 | 1 | 0.0016 | 0.0016 | 0.0016 | 0.0017 | 0.0019 | 0.0022 | 89% |
| V–O | 1.725 | 2 | 0.0017 | 0.0017 | 0.0018 | 0.0018 | 0.0021 | 0.0024 | 88% |
| V–O | 1.725 | 1 | 0.0017 | 0.0017 | 0.0018 | 0.0018 | 0.0021 | 0.0024 | 88% |
| Sb–O | 1.993 | 1 | 0.0022 | 0.0022 | 0.0023 | 0.0026 | 0.0032 | 0.0039 | 77% |
| Sb–O | 2.005 | 1 | 0.0024 | 0.0025 | 0.0027 | 0.0032 | 0.0040 | 0.0051 | 76% |
| Sb–O | 2.048 | 2 | 0.0026 | 0.0026 | 0.0029 | 0.0034 | 0.0044 | 0.0055 | 68% |
| Sb–O | 2.057 | 2 | 0.0026 | 0.0027 | 0.0029 | 0.0035 | 0.0045 | 0.0057 | 67% |
| Ta–O | 1.862 | 1 | 0.0016 | 0.0016 | 0.0016 | 0.0017 | 0.0020 | 0.0024 | 84% |
| Ta–O | 1.973 | 2 | 0.0021 | 0.0021 | 0.0023 | 0.0026 | 0.0033 | 0.0040 | 78% |
| Ta–O | 1.974 | 2 | 0.0021 | 0.0021 | 0.0023 | 0.0026 | 0.0032 | 0.0040 | 78% |

Where a shell is narrow, a measurement sees its thermal σ² and the static variance of its lengths added together. By kind, and split at any gap of over 0.2 Å, these are:

| Pair | Contacts in the primitive cell | Mean length (Å) | Static variance (Å²) | Thermal σ² at 20 K (Å²) | At 300 K | Range of lengths (Å) | Range of σ² at 300 K |
| --- | --- | --- | --- | --- | --- | --- | --- |
| Na–O | 73 | 2.373 | 0.0149 | 0.0066 | 0.0152 | 2.202 to 2.805 | 0.0072 to 0.0747 |
| V–O | 4 | 1.718 | 0.0002 | 0.0017 | 0.0018 | 1.695 to 1.725 | 0.0017 to 0.0018 |
| Sb–O | 6 | 2.035 | 0.0007 | 0.0025 | 0.0032 | 1.993 to 2.057 | 0.0026 to 0.0035 |
| Ta–O | 5 | 1.951 | 0.0020 | 0.0020 | 0.0024 | 1.862 to 1.974 | 0.0017 to 0.0026 |

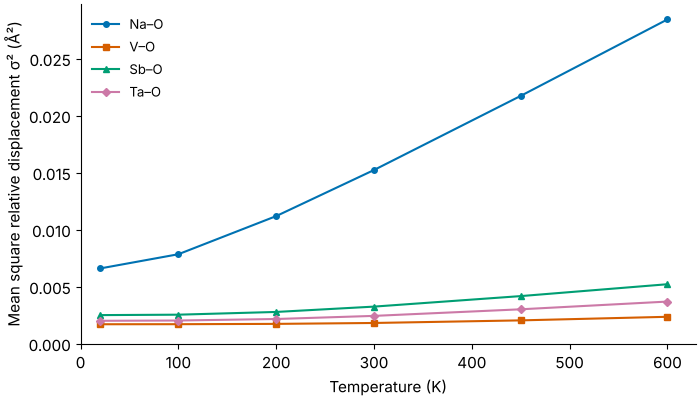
The mean σ² of each kind of near contact in S4. A stiff bond has a small value that rises slowly.

#### Pair distribution

Every pair within 13.5 Å adds a Gaussian of variance σ² at its distance. With ρᵢⱼ(r) the pairs of two elements per Å and per atom, each counted from both of its atoms, ρ the atoms per Å³ and w an element's weight, G(r) = Σ wᵢ·wⱼ·ρᵢⱼ(r)/(⟨w⟩²·r) − 4πr·ρ. Here ρ = 1/13.462. For X-rays w is taken as the atomic number, and for neutrons it is the natural element's scattering length in pymatgen's table. That length is negative for V, whose pairs with the other elements give negative peaks. At 300 K, in 1/Å²:

| r (Å) | X-rays | neutrons |
| --- | --- | --- |
| 1.20 | −1.12 | −1.12 |
| 1.30 | −1.21 | −1.21 |
| 1.40 | −1.31 | −1.31 |
| 1.50 | −1.40 | −1.40 |
| 1.60 | −1.45 | −1.50 |
| 1.70 | −0.32 | −1.71 |
| 1.80 | −1.07 | −1.49 |
| 1.90 | 0.40 | −0.56 |
| 2.00 | 3.39 | 1.27 |
| 2.10 | 0.21 | 0.04 |
| 2.20 | −0.14 | 1.47 |
| 2.30 | 0.63 | 3.12 |
| 2.40 | −0.08 | 1.85 |
| 2.50 | −1.20 | −0.18 |
| 2.60 | −1.79 | −1.10 |
| 2.70 | −1.78 | −0.46 |
| 2.80 | −1.41 | 0.72 |
| 2.90 | −0.97 | 0.73 |
| 3.00 | 0.01 | −0.06 |
| 3.10 | 2.78 | −0.16 |
| 3.20 | 4.43 | 0.12 |
| 3.30 | 2.12 | −0.13 |
| 3.40 | −0.11 | 0.08 |
| 3.50 | −0.25 | 0.78 |
| 3.60 | −0.18 | 0.94 |
| 3.70 | −0.85 | 0.47 |
| 3.80 | −1.57 | −0.11 |
| 3.90 | −1.91 | −0.68 |
| 4.00 | −1.82 | −0.96 |
| 4.10 | −1.47 | −1.01 |
| 4.20 | −1.17 | −1.25 |
| 4.30 | −0.82 | −1.43 |
| 4.40 | −0.89 | −1.56 |
| 4.50 | −1.41 | −1.54 |
| 4.60 | −1.96 | −1.38 |
| 4.70 | −2.01 | −0.89 |
| 4.80 | −1.64 | −0.07 |
| 4.90 | −1.33 | 0.15 |
| 5.00 | −0.74 | 0.13 |
| 5.10 | 0.71 | 0.90 |
| 5.20 | 2.07 | 1.89 |
| 5.30 | 2.45 | 2.43 |
| 5.40 | 2.99 | 2.95 |
| 5.50 | 4.49 | 3.37 |
| 5.60 | 4.97 | 3.29 |
| 5.70 | 2.91 | 2.19 |
| 5.80 | 2.17 | 0.23 |
| 5.90 | 1.34 | −1.77 |
| 6.00 | −1.49 | −3.18 |
| 6.10 | −3.54 | −3.66 |
| 6.20 | −3.76 | −3.28 |
| 6.30 | −2.80 | −2.45 |
| 6.40 | −0.90 | −1.73 |
| 6.50 | −0.30 | −1.35 |
| 6.60 | −0.07 | −0.79 |
| 6.70 | 0.33 | −0.02 |
| 6.80 | 0.10 | 0.70 |
| 6.90 | 0.19 | 1.48 |
| 7.00 | 0.51 | 2.07 |
| 7.10 | 1.48 | 2.28 |
| 7.20 | 2.38 | 2.13 |
| 7.30 | 1.67 | 1.67 |
| 7.40 | 1.11 | 1.28 |
| 7.50 | 0.71 | 0.97 |
| 7.60 | −0.17 | 0.36 |
| 7.70 | −1.10 | −0.47 |
| 7.80 | −1.84 | −1.19 |
| 7.90 | −2.32 | −1.65 |
| 8.00 | −2.47 | −1.65 |

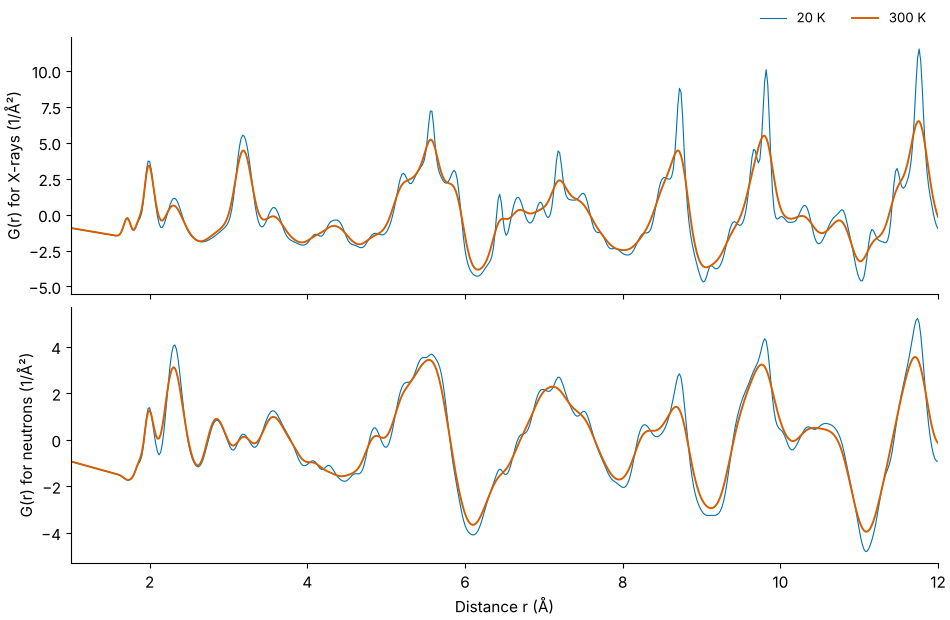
The reduced pair distribution function of S4 at 20 and 300 K, weighted for X-rays and for neutrons. The peaks' widths come from harmonic vibration alone, with no instrument's blur.

#### Kinetic energies and isotopes

An atom's kinetic energy K is half of its share of every mode's energy, and its mean force constant is its mass times its mean square angular frequency. K exceeds the classical 3kT/2 by an amount that, when hot, goes as the force constant over the mass, so among one element's sites the stiffest draws the heavy isotopes most. Modes too soft to count elsewhere are given their classical energy here. For a nominal isotope one unit heavier than the element's mean mass m, whether or not it has one, ln β = (K/kT − 3/2)/(m + 1), to first order in the mass. For the first site below at 300 K that is (54.171/25.852 − 1.5)/(16.00 + 1) = 35.03×10⁻³. Between two phases at equilibrium the difference of their 1000 ln β is the vibrational part of the fractionation, per thousand. In the heaviest elements the nucleus's size matters more.

| Element | Atoms | Nearest neighbour (Å) | K at 20 K (meV) | K at 300 K | K at 600 K | Force constant (N/m) | 1000 ln β at 300 K | At 600 K |
| --- | --- | --- | --- | --- | --- | --- | --- | --- |
| O | 1 | 1.862 | 40.556 | 54.171 | 86.059 | 224 | 35.03 | 9.67 |
| O | 2 | 1.973 | 36.827 | 51.185 | 84.205 | 173 | 28.23 | 7.57 |
| O | 2 | 1.974 | 36.527 | 51.224 | 84.244 | 174 | 28.32 | 7.61 |
| O | 1 | 1.993 | 42.176 | 54.036 | 85.741 | 213 | 34.72 | 9.31 |
| O | 2 | 1.725 | 39.978 | 54.395 | 86.305 | 233 | 35.54 | 9.95 |
| O | 1 | 1.725 | 33.844 | 52.143 | 85.109 | 201 | 30.41 | 8.59 |
| O | 1 | 1.695 | 38.590 | 54.333 | 86.404 | 237 | 35.40 | 10.07 |
| O | 2 | 2.048 | 37.737 | 51.031 | 84.034 | 168 | 27.88 | 7.37 |
| O | 1 | 2.005 | 37.118 | 50.772 | 83.903 | 164 | 27.29 | 7.22 |
| O | 2 | 2.057 | 37.010 | 50.565 | 83.776 | 161 | 26.82 | 7.08 |
| Na | 1 | 2.295 | 21.117 | 42.989 | 79.714 | 79 | 6.79 | 1.74 |
| Na | 2 | 2.202 | 21.285 | 43.110 | 79.781 | 82 | 6.99 | 1.79 |
| Na | 2 | 2.302 | 18.957 | 42.149 | 79.277 | 63 | 5.44 | 1.39 |
| Na | 2 | 2.250 | 21.014 | 42.902 | 79.668 | 78 | 6.65 | 1.70 |
| Na | 2 | 2.366 | 17.543 | 41.616 | 78.998 | 53 | 4.58 | 1.16 |
| Na | 2 | 2.285 | 21.728 | 43.059 | 79.745 | 80 | 6.90 | 1.76 |
| Na | 1 | 2.325 | 15.912 | 41.450 | 78.920 | 50 | 4.31 | 1.10 |
| Na | 1 | 2.307 | 21.864 | 43.099 | 79.765 | 81 | 6.97 | 1.78 |
| Na | 2 | 2.206 | 20.539 | 42.710 | 79.568 | 74 | 6.34 | 1.62 |
| V | 1 | 1.695 | 39.062 | 55.663 | 87.228 | 826 | 12.57 | 3.60 |
| Sb | 1 | 1.993 | 21.243 | 43.918 | 80.248 | 528 | 1.62 | 0.42 |
| Ta | 1 | 1.862 | 16.800 | 42.818 | 79.712 | 634 | 0.86 | 0.23 |

### Limits

As a test, six supercells were drawn from the harmonic phonons' own distribution of displacements, with zero-point motion. This is the rms force that the harmonic constants miss in them, as a share of the whole, at the first of 100, 300 and 600 K where it passes 40%. A large share need not shift an element's mean frequency much.

| T (K) | All atoms of S4 | O | Na | V | Sb | Ta |
| --- | --- | --- | --- | --- | --- | --- |
| 300 | 31% | 32% | 45% | 18% | 22% | 21% |
| 600 | 60% | 59% | 77% | 24% | 31% | 22% |

The motion is harmonic, so the peaks are symmetric. These values have no error bar of their own. In S4 60% of the rms force at 600 K isn't harmonic, so its values at that temperature and above are rough. For Na in S4 45% of the rms force isn't harmonic at 300 K, so that element's motion is rough from there. No separate long-range electric term is added to the phonons, so the splitting of longitudinal from transverse optical modes is missing at Γ and rough near it.

## Optical properties of Na15TaVSbO15 in polymorph S4

Values are for ordering S29 (Cm) alone. It stands for 100% of this polymorph's weight at 300 K, which includes any orderings that have no DFT of their own.

#### Set-up

The cell has 33 atoms, and these vectors in Å, which fix the axes x, y and z and all fractional coordinates: a₁ = (6.4100, -0.0407, -0.0869); a₂ = (1.6934, 8.5112, -0.1523); a₃ = (1.7745, 3.0319, 7.9368). The ground state is that of r²SCAN+rVV10 in VASP, at 600 eV on a 4×3×3 mesh, with 236 valence electrons.

```
       N       E                     dE             d eps       ncg     rms          rms(c)
DAV:   1    -0.294993620015E+03   -0.29499E+03   -0.55871E+00  9255   0.209E+01    0.390E+01
DAV:   2    -0.294880939531E+03    0.11268E+00   -0.13041E+00 10164   0.145E+01    0.253E+01
DAV:   3    -0.296106435548E+03   -0.12255E+01   -0.20901E+00 10086   0.215E+01    0.915E+00
DAV:   4    -0.294751529101E+03    0.13549E+01   -0.94568E-01 10323   0.117E+01    0.123E+00
DAV:   5    -0.294756288602E+03   -0.47595E-02   -0.21571E-01  9732   0.294E+00    0.747E-01
DAV:   6    -0.294755655148E+03    0.63345E-03   -0.14880E-02 10407   0.860E-01    0.360E-01
DAV:   7    -0.294755699094E+03   -0.43946E-04   -0.20798E-03  9918   0.468E-01    0.210E-01
DAV:   8    -0.294755472194E+03    0.22690E-03   -0.56591E-04 10137   0.265E-01    0.380E-02
DAV:   9    -0.294755491292E+03   -0.19098E-04   -0.66686E-05  7326   0.504E-02    0.155E-02
DAV:  10    -0.294755488955E+03    0.23364E-05   -0.70627E-06  4692   0.519E-02
   1 F= -.29475549E+03 E0= -.29475549E+03  d E =-.198727E-53
```

Its density was then held while many empty bands were found on other meshes. ε₂ is the sum of the squared dipoles of all the vertical transitions at each energy, integrated by tetrahedra, and ε₁ follows from it by the Kramers–Kronig relation. This treats electrons and holes as independent, so it has no excitons, no local fields and no transitions that need a phonon. These are the optical run's main settings.

```
ENCUT = 600
NBANDS = 252
ISMEAR = -5
SIGMA = 0.03
METAGGA = R2SCAN
LUSE_VDW = True
BPARAM = 11.95
CPARAM = 0.0093
ICHARG = 11
LOPTICS = True
OMEGAMAX = 120
NEDOS = 12001
CSHIFT = 1e-06
```

#### Convergence

On the 3×3×3 mesh VASP's real part begins with the static tensor:

```
  frequency dependent      REAL DIELECTRIC FUNCTION (independent particle, no local field effects) density-density
     E(ev)        X           Y           Z          XY          YZ          ZX
    0.000000    3.113427    3.080796    3.078394   -0.003943    0.003116   -0.003554
```

On the 4×4×4 mesh VASP's real part begins with the static tensor:

```
  frequency dependent      REAL DIELECTRIC FUNCTION (independent particle, no local field effects) density-density
     E(ev)        X           Y           Z          XY          YZ          ZX
    0.000000    3.108940    3.083806    3.080388   -0.002638    0.004141   -0.002425
```

| Mesh | Distinct points | Bands | Complete to (eV) | Least direct gap (eV) | ε₁(0) along x | Along y | Along z | Mean |
| --- | --- | --- | --- | --- | --- | --- | --- | --- |
| 3×3×3 | 14 | 260 | 25.95 | 2.195 | 3.113 | 3.081 | 3.078 | 3.091 |
| 4×4×4 | 36 | 270 | 27.1 | 2.195 | 3.109 | 3.084 | 3.080 | 3.091 |

A run is complete up to its top band's lowest level, measured from the valence top. VASP rounds the number of bands up to suit its processors, so two meshes can have unlike numbers. The finer mesh is the one used from here on. As a check, the static limit was also summed directly from the dipoles at the mesh's points, as ε = 1 + (8π e²/V) Σ w r²/ΔE, where r² is the squared dipole as a mean over x, y and z, with e² = 14.400 eV Å, V = 437.39 Å³ and w each point's weight with its spins. That gives 3.094, against 3.091 from VASP. Up to 23 eV, where both runs are complete, this sum is 2.997 on the coarser mesh and 2.993 on the finer. The table shows how this sum and the oscillator strengths build up with the transitions' energy.

| Up to (eV) | ε₁(0) so far | Electrons' worth of strength |
| --- | --- | --- |
| 3 | 1.029 | 0.07 |
| 4 | 1.178 | 0.66 |
| 5 | 1.363 | 1.94 |
| 6 | 1.570 | 3.95 |
| 7 | 1.824 | 7.32 |
| 8 | 2.062 | 11.59 |
| 9 | 2.281 | 16.61 |
| 10 | 2.398 | 19.94 |
| 12 | 2.592 | 27.34 |
| 14 | 2.723 | 34.27 |
| 16 | 2.813 | 40.61 |
| 18 | 2.880 | 46.80 |
| 20 | 2.937 | 53.24 |
| 22 | 2.977 | 58.91 |
| 24 | 3.005 | 63.56 |
| 26 | 3.024 | 67.20 |
| 28 | 3.039 | 70.67 |
| 30 | 3.047 | 72.88 |
| all | 3.094 | 98.10 |

A complete set of bands would give about the cell's 236 electrons, so 138 are missing, all in transitions above 27.1 eV. One electron's strength at the energy ΔE adds (4π e² ħ²/mV)/ΔE² = 3.15 eV²/ΔE² to the static permittivity. So the permittivity here is too low, by at most 138 × 3.15/27.1² = 0.59, and by less as far as those transitions lie higher.

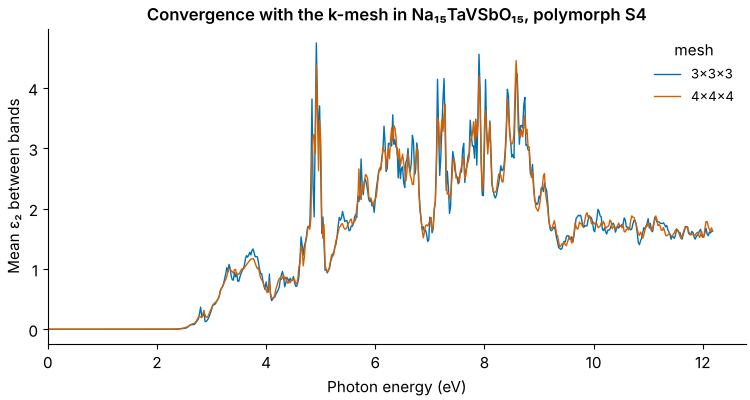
The mean ε₂ of transitions between bands on each k-mesh, as calculated, with no shift and no further smoothing.

#### The gap

The band edges were sought on the finer mesh and in a further run at the held density, at Γ and at the band edges' own points. These are VASP's levels in eV round the gap, where the edges and the least direct gap lie.

```
 k-point     1 :       0.0000    0.0000    0.0000
  band No.  band energies     occupation
    117       1.8178      2.00000
    118       1.8652      2.00000
    119       4.0598      0.00000
    120       4.5467      0.00000
```

So r²SCAN+rVV10 has the valence top at Γ and the conduction bottom at Γ, and its gap is 4.0598 − 1.8652 = 2.195 eV. The least direct gap is 2.195 eV, at Γ.

A semilocal functional tends to make gaps too narrow, so the levels were calculated again in the hybrid HSE06. A gap needs fewer k-points than a spectrum does. It was run at 500 eV on a 3×2×2 mesh, with the band edges' own points added at no weight where the mesh lacks them. r²SCAN was run first with the same settings and no rVV10, to give the starting orbitals and a gap to compare with.

```
 k-point     1 :       0.0000    0.0000    0.0000
  band No.  band energies     occupation
    117       1.8502      2.00000
    118       1.8978      2.00000
    119       4.1826      0.00000
    120       4.5805      0.00000
```

Its gap is 4.1826 − 1.8978 = 2.285 eV, and its least direct gap among these few points 2.285 eV. The hybrid then took these settings and cycles.

```
ENCUT = 500
NBANDS = 135
GGA = PE
LHFCALC = True
HFSCREEN = 0.20787
PRECFOCK = Fast
```

```
       N       E                     dE             d eps       ncg     rms          rms(c)
DAV:   1    -0.221159118981E+03   -0.22116E+03   -0.31723E+00  3090   0.135E+01    0.110E+02
DAV:   2    -0.221136622592E+03    0.22496E-01   -0.33758E-01  3765   0.433E+00    0.107E+02
DAV:   3    -0.221143059024E+03   -0.64364E-02   -0.49606E-02  3645   0.157E+00    0.984E+01
DAV:   4    -0.221139706964E+03    0.33521E-02   -0.10270E-02  3315   0.722E-01    0.801E+01
DAV:   5    -0.221140242523E+03   -0.53556E-03   -0.57326E-03  3405   0.515E-01    0.656E+01
DAV:   6    -0.221140591036E+03   -0.34851E-03   -0.11336E-03  1950   0.304E-01    0.514E+01
DAV:   7    -0.221140876815E+03   -0.28578E-03   -0.84177E-04  1755   0.281E-01
   1 F= -.22114088E+03 E0= -.22114088E+03  d E =-.138060E-54
```

These are its levels at every point that was run.

```
 k-point     1 :       0.0000    0.0000    0.0000
  band No.  band energies     occupation
    117       1.0619      2.00000
    118       1.1194      2.00000
    119       4.4486      0.00000
    120       5.0899      0.00000
 k-point     2 :       0.3333    0.0000    0.0000
  band No.  band energies     occupation
    117       0.9827      2.00000
    118       1.0150      2.00000
    119       5.0339      0.00000
    120       5.1244      0.00000
 k-point     3 :       0.0000    0.5000    0.0000
  band No.  band energies     occupation
    117       1.0701      2.00000
    118       1.1056      2.00000
    119       4.9781      0.00000
    120       5.0996      0.00000
 k-point     4 :       0.3333    0.5000    0.0000
  band No.  band energies     occupation
    117       0.9933      2.00000
    118       1.0064      2.00000
    119       5.1196      0.00000
    120       5.1222      0.00000
 k-point     5 :       0.0000    0.0000    0.5000
  band No.  band energies     occupation
    117       1.0698      2.00000
    118       1.1057      2.00000
    119       4.9778      0.00000
    120       5.0996      0.00000
 k-point     6 :       0.3333    0.0000    0.5000
  band No.  band energies     occupation
    117       0.9925      2.00000
    118       1.0070      2.00000
    119       5.1196      0.00000
    120       5.1222      0.00000
 k-point     7 :       0.0000    0.5000    0.5000
  band No.  band energies     occupation
    117       1.0739      2.00000
    118       1.1187      2.00000
    119       4.9778      0.00000
    120       5.1562      0.00000
 k-point     8 :       0.3333    0.5000    0.5000
  band No.  band energies     occupation
    117       1.0100      2.00000
    118       1.0240      2.00000
    119       5.1060      0.00000
    120       5.1416      0.00000
```

The valence top lies at Γ and the conduction bottom at Γ, so the gap is 4.4486 − 1.1194 = 3.329 eV. Among these points the least direct gap is 3.329 eV, at Γ. At the same settings the hybrid thus changes the gap by +1.044 eV. Those settings, with no rVV10, a lower cutoff and fewer points, take the gap from r²SCAN+rVV10's 2.195 to 2.285 eV, which no error bar here covers. Against the gap of the spectrum's own bands, HSE06's lies 3.3292 − 2.1946 = 1.1346 eV higher. Moving all their empty levels up by that puts their least direct gap at 2.195 + 1.135 = 3.33 eV.

For an error bar both were run again on a 2×2×2 mesh. First r²SCAN, then HSE06:

```
 k-point     1 :       0.0000    0.0000    0.0000
  band No.  band energies     occupation
    117       1.8524      2.00000
    118       1.9025      2.00000
    119       4.1829      0.00000
    120       4.5804      0.00000
```

```
 k-point     1 :       0.0000    0.0000    0.0000
  band No.  band energies     occupation
    117       1.0635      2.00000
    118       1.1217      2.00000
    119       4.4501      0.00000
    120       5.0897      0.00000
```

Here the gaps are 4.1829 − 1.9025 = 2.280 eV and 4.4501 − 1.1217 = 3.328 eV, so the hybrid's change is +1.048 eV. HSE06's gaps on the two meshes differ by |3.3292 − 3.3284| = 0.0008 eV.

Spin–orbit coupling was left out, since no p, d or f shell of arsenic or a heavier element makes up 5% of either band edge.

#### Which transitions are allowed

A transition's oscillator strength along an axis is f = ΔE |r|² / (ħ²/2m), with r the dipole between its two states, read from VASP's file WAVEDER. It is added up over degenerate levels, for one spin. ħ²/2m is 3.810 eV Å². Here and below, physical constants are CODATA's. V1 is the highest filled band and C1 the lowest empty one. Here a transition counts as allowed if f reaches 0.05 along some axis, as forbidden if it stays under 0.001, and as weak in between. These are the lowest at the points of the further run, among those from at most the 11 highest filled bands to at most the 7 lowest empty ones, with r²SCAN+rVV10's own energies.

At Γ:

| ΔE (eV) | From | To | r² along x, y, z (Å²) | f along x | f along y | f along z | Kind |
| --- | --- | --- | --- | --- | --- | --- | --- |
| 2.195 | V1 (O p 99%) | C1 (Na s 32%, O s 21%, V d 17% and O p 13%) | 0.0000, 0.0048, 0.0107 | 0.0000 | 0.0027 | 0.0062 | weak |
| 2.242 | V2 (O p 98%) | C1 (Na s 32%, O s 21%, V d 17% and O p 13%) | 0.0229, 0.0004, 0.0001 | 0.0135 | 0.0002 | 0.0001 | weak |
| 2.336 | V3 (O p 98%) | C1 (Na s 32%, O s 21%, V d 17% and O p 13%) | 0.0000, 0.0058, 0.0127 | 0.0000 | 0.0036 | 0.0078 | weak |
| 2.459 | V4 (O p 99%) | C1 (Na s 32%, O s 21%, V d 17% and O p 13%) | 0.0000, 0.0047, 0.0106 | 0.0000 | 0.0031 | 0.0068 | weak |
| 2.649 | V5 (O p 95%) | C1 (Na s 32%, O s 21%, V d 17% and O p 13%) | 0.6037, 0.0002, 0.0000 | 0.4197 | 0.0001 | 0.0000 | allowed |
| 2.682 | V1 (O p 99%) | C2 (V d 75% and O p 19%) | 0.0000, 0.0015, 0.0032 | 0.0000 | 0.0010 | 0.0022 | weak |
| 2.705 | V1 (O p 99%) | C3 (V d 78% and O p 20%) | 0.0158, 0.0001, 0.0000 | 0.0112 | 0.0001 | 0.0000 | weak |
| 2.727 | V6 (O p 95%) | C1 (Na s 32%, O s 21%, V d 17% and O p 13%) | 0.3541, 0.0006, 0.0001 | 0.2534 | 0.0004 | 0.0000 | allowed |
| 2.729 | V2 (O p 98%) | C2 (V d 75% and O p 19%) | 0.0057, 0.0004, 0.0002 | 0.0041 | 0.0003 | 0.0002 | weak |
| 2.752 | V2 (O p 98%) | C3 (V d 78% and O p 20%) | 0.0000, 0.0000, 0.0000 | 0.0000 | 0.0000 | 0.0000 | forbidden |
| 2.758 | V7 (O p 94%) | C1 (Na s 32%, O s 21%, V d 17% and O p 13%) | 0.0003, 0.1708, 0.3781 | 0.0002 | 0.1237 | 0.2737 | allowed |
| 2.823 | V3 (O p 98%) | C2 (V d 75% and O p 19%) | 0.0000, 0.0030, 0.0067 | 0.0000 | 0.0022 | 0.0050 | weak |

The lowest transition, at Γ, goes from O p 99% to Na s 32%, O s 21%, V d 17% and O p 13%. It is weak, with f = 0.006 along z. The lowest allowed one at the points listed lies 0.454 eV higher, at Γ.

#### The spectrum

These are rows of VASP's imaginary part, every 0.1 eV and then every 0.5, on the 4×4×4 mesh, from just under the gap, before any shift.

```
  frequency dependent IMAGINARY DIELECTRIC FUNCTION (independent particle, no local field effects) density-density
     E(ev)      X         Y         Z        XY        YZ        ZX
    1.900000    0.000000    0.000000    0.000000    0.000000    0.000000    0.000000
    2.000000    0.000000    0.000000    0.000000    0.000000    0.000000    0.000000
    2.100000    0.000000    0.000000    0.000000    0.000000    0.000000    0.000000
    2.200000    0.000001    0.000002    0.000005   -0.000000   -0.000003    0.000000
    2.300000    0.001468    0.000934    0.001806    0.000004   -0.001031    0.000039
    2.400000    0.009264    0.004681    0.007894    0.000205   -0.003869    0.000200
    2.500000    0.030346    0.015811    0.022368   -0.002618   -0.007687   -0.001820
    2.600000    0.079271    0.051582    0.059116   -0.022119   -0.007769   -0.015420
    2.700000    0.102230    0.113120    0.120198   -0.036831   -0.007189   -0.024936
    2.800000    0.217998    0.200693    0.180685   -0.020978    0.020579   -0.015038
    2.900000    0.319349    0.110812    0.154724   -0.009051   -0.053763   -0.008540
    3.000000    0.558880    0.208920    0.285415   -0.011927   -0.091634   -0.011242
    3.100000    0.630853    0.346675    0.439539   -0.015180   -0.110370   -0.012126
    3.200000    0.677017    0.657559    0.784286    0.008924   -0.151988    0.008233
    3.300000    0.603938    1.091670    1.155377   -0.001323   -0.073522    0.004666
    3.400000    0.793640    1.042053    0.975019   -0.008816    0.079833   -0.006694
    3.500000    0.912359    0.971613    0.852773   -0.020831    0.149201   -0.016853
    3.600000    1.028465    1.045929    0.952684   -0.017116    0.116288   -0.014844
    3.700000    1.053734    1.209906    1.142050   -0.006130    0.084812   -0.007398
    3.800000    0.931272    1.210573    1.145148    0.030384    0.080367    0.022082
    3.900000    0.745907    0.933950    0.861757   -0.010709    0.083473   -0.006876
    4.000000    0.614836    0.679217    0.659851   -0.035039    0.023920   -0.027929
    4.100000    0.536849    0.523662    0.491748    0.008357    0.034160    0.005253
    4.200000    0.571928    0.829826    0.750048    0.021028    0.098913    0.015218
    4.300000    0.641956    1.027806    0.908058   -0.011924    0.149124   -0.007674
    4.400000    0.669328    0.799175    0.741055   -0.071302    0.069933   -0.049489
    4.500000    1.016129    0.752059    0.691332   -0.079698    0.076062   -0.058349
    4.600000    1.168213    1.015696    0.913865   -0.165823    0.135938   -0.119525
    4.700000    1.011754    1.331626    1.118957   -0.008092    0.264841   -0.008640
    4.800000    1.115657    2.063676    1.784420    0.153323    0.349869    0.102815
    4.900000    2.288330    2.117801    2.290191   -0.616180   -0.175420   -0.429128
    5.000000    3.272617    2.506586    3.096182    0.764180   -0.708113    0.539640
    5.100000    0.851641    1.088197    1.156666   -0.003083   -0.083494    0.002517
    5.200000    0.998175    1.384144    1.442458    0.007836   -0.075158    0.008167
    5.300000    1.417712    1.511282    1.625159    0.032830   -0.159459    0.011253
    5.400000    2.015822    1.535203    1.695841    0.005793   -0.208469    0.014819
    5.500000    1.691624    1.701480    1.863559    0.009871   -0.195792   -0.003412
    5.600000    2.324489    1.433571    1.528468   -0.084234   -0.128091   -0.054593
    5.700000    2.999629    2.254626    3.066867   -0.238444   -1.018571   -0.145904
    5.800000    2.683090    2.342165    2.428206    0.276024   -0.118933    0.187515
    5.900000    2.246661    2.042825    2.178245    0.127484   -0.196739    0.079887
    6.000000    2.170839    2.223399    2.118446    0.038993    0.096870    0.014096
    6.100000    3.042136    2.298625    2.416809    0.412807   -0.139611    0.249093
    6.200000    2.624066    2.490967    2.544399    0.173284   -0.097899    0.160788
    6.300000    4.466585    2.992754    2.534116    0.733898    0.550608    0.455916
    6.400000    3.242815    2.381924    3.180907    0.158734   -1.006702    0.073047
    6.500000    3.931914    2.082838    2.838551    0.055244   -0.895314   -0.022125
    6.600000    2.605491    2.766512    4.031360   -0.147391   -1.555518   -0.005452
    6.700000    2.219855    2.601411    2.362352   -0.068796    0.277643   -0.002064
    6.800000    1.489332    3.061906    2.103187   -0.223227    1.073750   -0.140663
    6.900000    1.484311    1.719815    1.609393    0.070806    0.142883    0.048423
    7.000000    2.221097    1.641020    1.512364    0.335259    0.154601    0.217879
    7.100000    2.860330    1.635779    1.666853    0.028878   -0.044339    0.000388
    7.200000    3.954825    3.394212    2.458847    0.969291    1.147275    0.650306
    7.300000    2.044766    2.573219    2.144003    0.065405    0.414149    0.023201
    7.400000    2.222515    2.838037    2.291264   -0.176017    0.646585   -0.122552
    7.500000    2.835851    2.325504    2.481932    0.049983   -0.191276    0.013137
    7.600000    2.416589    2.553144    3.173154   -0.075499   -0.777243   -0.050317
    7.700000    2.898714    2.438147    2.920218   -0.268859   -0.623438   -0.225891
    7.800000    4.168860    3.243441    2.929752   -0.641231    0.389839   -0.337751
    7.900000    3.296236    3.717253    5.503666   -0.357259   -2.190081   -0.176448
    8.000000    3.632790    3.637684    3.080334   -0.389913    0.688348   -0.268917
    8.100000    2.786115    4.478537    3.284664   -0.655292    1.495125   -0.455864
    8.200000    2.096693    2.376058    2.361894   -0.082000    0.017851   -0.062643
    8.300000    2.277148    2.640785    2.693433   -0.132380   -0.078640   -0.083141
    8.400000    2.832859    3.217300    3.471671   -0.134137   -0.310744   -0.128891
    8.500000    2.973261    2.862872    3.349007   -0.267762   -0.636525   -0.148604
    8.600000    5.187941    3.391518    4.196927   -0.282102   -1.027539   -0.120050
    8.700000    3.690925    2.866024    3.031199    0.067158   -0.231000    0.037997
    8.800000    3.212662    3.061212    2.738968    0.177021    0.412045    0.140843
    8.900000    2.535408    2.202392    2.185204    0.005703    0.010449    0.035252
    9.000000    1.677190    2.324830    2.072119   -0.084712    0.288552   -0.053524
    9.100000    2.436422    2.954563    2.368414   -0.141775    0.709180   -0.081377
    9.200000    1.793601    1.709205    1.640202    0.019231    0.106571    0.017170
    9.300000    1.857728    1.690077    1.654547    0.045608    0.029053    0.034593
    9.400000    1.509568    1.349691    1.317061    0.021199    0.046128    0.016156
    9.500000    1.468609    1.374170    1.288305    0.071645    0.113043    0.046540
    9.600000    1.248101    1.529376    1.501320   -0.008355    0.023279   -0.001889
    9.700000    1.660321    1.778392    1.651348    0.122750    0.141619    0.071412
    9.800000    1.722379    1.737130    1.628034    0.047482    0.149657    0.032273
    9.900000    1.746825    1.937546    1.806802    0.076484    0.162157    0.041570
   10.000000    1.537209    2.003778    1.823840   -0.041824    0.228742   -0.007994
   10.100000    1.494752    1.916810    1.696326    0.036506    0.260531    0.003332
   10.200000    1.603072    1.891581    1.729382    0.010937    0.201734    0.005240
   10.300000    1.588100    1.989576    1.866450   -0.129546    0.167303   -0.089292
   10.400000    1.384190    1.868437    1.768195   -0.017148    0.109161   -0.006062
   10.500000    1.529587    1.917800    1.731853    0.053217    0.231406    0.040231
   10.600000    1.611830    1.669334    1.667587   -0.003921    0.016549   -0.011414
   10.700000    1.898310    1.895488    1.870014    0.003229    0.034027    0.004772
   10.800000    1.584848    1.654980    1.760383    0.040983   -0.117839    0.032109
   10.900000    1.459980    1.479918    1.542171    0.053537   -0.085569    0.041125
   11.000000    1.765757    1.754232    1.831025    0.091684   -0.122646    0.060149
   11.100000    1.858703    1.671250    1.732053    0.062935   -0.048675    0.009143
   11.200000    1.832858    1.668515    1.729975    0.071687   -0.069751    0.042646
   11.300000    1.674505    1.531715    1.691039    0.061538   -0.205106    0.043244
   11.400000    1.622313    1.535982    1.617269    0.059971   -0.100438    0.040599
   11.500000    1.503122    1.654229    1.759549    0.025247   -0.128864    0.017538
   11.600000    1.314271    1.529655    1.645160   -0.016452   -0.132130   -0.010309
   11.700000    1.601310    1.706658    1.751861   -0.053124   -0.064915   -0.041756
   11.800000    1.547690    1.562519    1.610526   -0.019601   -0.060522   -0.008829
   11.900000    1.683659    1.580417    1.563092   -0.036596    0.025241   -0.023653
   12.000000    1.604245    1.478490    1.491472   -0.050009   -0.009608   -0.032469
   12.100000    1.837010    1.603695    1.639190   -0.004420   -0.039313   -0.006173
   12.500000    1.452874    1.445426    1.445615   -0.104990    0.004135   -0.074101
   13.000000    1.093371    1.321948    1.361962   -0.022702   -0.043688   -0.014078
   13.500000    1.045440    1.221268    1.244671    0.066114   -0.029375    0.049907
   14.000000    1.050603    1.136199    1.137116    0.061899    0.003466    0.040296
   14.500000    1.139231    1.282103    1.209268    0.014357    0.086813    0.007571
   15.000000    1.016611    0.961995    1.014210   -0.020079   -0.065051   -0.011942
   15.500000    1.089171    0.907262    0.910779    0.010868   -0.004583    0.004685
   16.000000    1.060218    0.905483    0.932059    0.050163   -0.034792    0.032656
   16.500000    0.864347    0.835220    0.830609   -0.009577    0.005998   -0.005549
   17.000000    0.840128    0.845576    0.841223   -0.063447    0.002499   -0.040363
   17.500000    1.007952    0.978966    0.987395    0.020629   -0.012504    0.014994
   18.000000    0.951275    0.915127    0.938045    0.042027   -0.022167    0.031087
   18.500000    0.939366    0.907334    0.926281    0.002263   -0.021082    0.005020
   19.000000    0.853591    0.796316    0.807874   -0.016654   -0.005335   -0.009804
   19.500000    0.892773    0.790062    0.834762    0.023231   -0.057445    0.015277
   20.000000    0.802320    0.685300    0.697216   -0.018475   -0.011051   -0.012008
   20.500000    0.724164    0.615647    0.593211   -0.014942    0.024470   -0.009702
   21.000000    0.735718    1.266456    0.978881    0.176891    0.357947    0.117329
   21.500000    0.580151    0.579048    0.571003    0.026086    0.008262    0.017523
   22.000000    0.568489    0.767364    0.691199    0.008686    0.101768   -0.004773
   22.500000    0.519113    0.552401    0.588957   -0.014677   -0.039974   -0.010164
   23.000000    0.478964    0.503665    0.510831    0.005013   -0.004718    0.002623
   23.500000    0.425218    0.432538    0.426752   -0.010786    0.005838   -0.008699
```

Every transition under 30 eV was moved up by the 1.135 eV that brings the gap to HSE06's, with its dipole kept, and ε₁ was found again. That takes the mean static permittivity from 3.09 to 2.82, with principal values from 2.81 to 2.84.

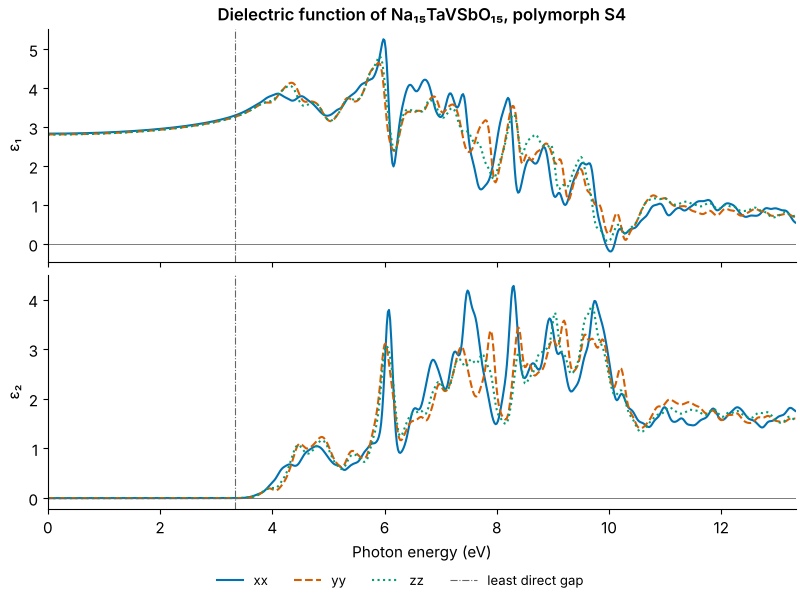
The real (top) and imaginary (bottom) diagonal parts of the dielectric tensor from independent transitions in r²SCAN+rVV10, moved up by 1.13 eV to HSE06's gap, smoothed by 0.05 eV.

The table gives the tensor that results, in the axes above, each value as a mean over 0.02 eV. The complex index is n + ik = √ε, the absorption coefficient is α = 4πk/λ, and the reflectance face on is |(√ε − 1)/(√ε + 1)|². In the table n, k and α are those of the mean of the tensor's diagonal, and R is the mean over its three principal polarisations.

| Energy (eV) | ε₁ xx | ε₁ yy | ε₁ zz | ε₁ xy | ε₁ xz | ε₁ yz | ε₂ xx | ε₂ yy | ε₂ zz | ε₂ xy | ε₂ xz | ε₂ yz | n | k | α (1/µm) | R (%) |
| --- | --- | --- | --- | --- | --- | --- | --- | --- | --- | --- | --- | --- | --- | --- | --- | --- |
| 0.0 | 2.84 | 2.81 | 2.81 | 0.00 | 0.00 | 0.00 | 0.00 | 0.00 | 0.00 | 0.00 | 0.00 | 0.00 | 1.679 | 0.000 | 0.00 | 6.4 |
| 0.5 | 2.84 | 2.82 | 2.82 | 0.00 | 0.00 | 0.00 | 0.00 | 0.00 | 0.00 | 0.00 | 0.00 | 0.00 | 1.681 | 0.000 | 0.00 | 6.5 |
| 1.0 | 2.86 | 2.84 | 2.84 | 0.00 | 0.00 | 0.00 | 0.00 | 0.00 | 0.00 | 0.00 | 0.00 | 0.00 | 1.688 | 0.000 | 0.00 | 6.5 |
| 1.5 | 2.90 | 2.88 | 2.88 | 0.00 | 0.00 | 0.00 | 0.00 | 0.00 | 0.00 | 0.00 | 0.00 | 0.00 | 1.698 | 0.000 | 0.00 | 6.7 |
| 2.0 | 2.96 | 2.93 | 2.93 | 0.00 | 0.00 | 0.00 | 0.00 | 0.00 | 0.00 | 0.00 | 0.00 | 0.00 | 1.715 | 0.000 | 0.00 | 6.9 |
| 2.4 | 3.02 | 3.00 | 2.99 | 0.00 | 0.00 | 0.00 | 0.00 | 0.00 | 0.00 | 0.00 | 0.00 | 0.00 | 1.733 | 0.000 | 0.00 | 7.2 |
| 2.5 | 3.04 | 3.02 | 3.01 | 0.00 | 0.00 | 0.00 | 0.00 | 0.00 | 0.00 | 0.00 | 0.00 | 0.00 | 1.739 | 0.000 | 0.00 | 7.3 |
| 2.6 | 3.06 | 3.04 | 3.03 | 0.00 | 0.00 | 0.00 | 0.00 | 0.00 | 0.00 | 0.00 | 0.00 | 0.00 | 1.745 | 0.000 | 0.00 | 7.4 |
| 2.7 | 3.08 | 3.06 | 3.06 | 0.00 | 0.00 | 0.00 | 0.00 | 0.00 | 0.00 | 0.00 | 0.00 | 0.00 | 1.751 | 0.000 | 0.00 | 7.5 |
| 2.8 | 3.11 | 3.08 | 3.08 | 0.00 | 0.00 | 0.00 | 0.00 | 0.00 | 0.00 | 0.00 | 0.00 | 0.00 | 1.758 | 0.000 | 0.00 | 7.6 |
| 2.9 | 3.14 | 3.11 | 3.11 | -0.01 | 0.00 | 0.00 | 0.00 | 0.00 | 0.00 | 0.00 | 0.00 | 0.00 | 1.766 | 0.000 | 0.00 | 7.7 |
| 3.0 | 3.17 | 3.14 | 3.14 | -0.01 | 0.00 | 0.00 | 0.00 | 0.00 | 0.00 | 0.00 | 0.00 | 0.00 | 1.774 | 0.000 | 0.00 | 7.8 |
| 3.1 | 3.20 | 3.17 | 3.17 | -0.01 | -0.01 | 0.00 | 0.00 | 0.00 | 0.00 | 0.00 | 0.00 | 0.00 | 1.784 | 0.000 | 0.00 | 7.9 |
| 3.2 | 3.24 | 3.21 | 3.21 | -0.01 | -0.01 | 0.00 | 0.00 | 0.00 | 0.00 | 0.00 | 0.00 | 0.00 | 1.794 | 0.000 | 0.00 | 8.1 |
| 3.3 | 3.28 | 3.25 | 3.25 | -0.01 | -0.01 | 0.00 | 0.00 | 0.00 | 0.00 | 0.00 | 0.00 | 0.00 | 1.806 | 0.000 | 0.00 | 8.2 |
| 3.4 | 3.33 | 3.30 | 3.30 | -0.01 | -0.01 | 0.00 | 0.00 | 0.00 | 0.00 | 0.00 | 0.00 | 0.00 | 1.819 | 0.000 | 0.01 | 8.4 |
| 3.5 | 3.40 | 3.35 | 3.36 | -0.01 | -0.01 | 0.00 | 0.01 | 0.00 | 0.01 | 0.00 | 0.00 | 0.00 | 1.836 | 0.001 | 0.04 | 8.7 |
| 3.6 | 3.48 | 3.42 | 3.43 | -0.02 | -0.02 | 0.00 | 0.02 | 0.01 | 0.02 | 0.00 | 0.00 | -0.01 | 1.855 | 0.004 | 0.15 | 9.0 |
| 3.7 | 3.56 | 3.51 | 3.51 | -0.03 | -0.02 | 0.00 | 0.06 | 0.03 | 0.04 | -0.01 | -0.01 | -0.01 | 1.879 | 0.011 | 0.43 | 9.3 |
| 3.8 | 3.63 | 3.59 | 3.60 | -0.02 | -0.01 | 0.00 | 0.09 | 0.09 | 0.10 | -0.04 | -0.03 | 0.00 | 1.899 | 0.025 | 0.95 | 9.6 |
| 3.9 | 3.75 | 3.65 | 3.65 | 0.00 | 0.00 | 0.00 | 0.19 | 0.22 | 0.21 | -0.04 | -0.03 | 0.02 | 1.920 | 0.054 | 2.12 | 10.0 |
| 4.0 | 3.78 | 3.61 | 3.67 | 0.05 | 0.03 | -0.08 | 0.33 | 0.23 | 0.28 | -0.05 | -0.04 | -0.07 | 1.922 | 0.073 | 2.95 | 10.0 |
| 4.1 | 3.90 | 3.83 | 3.86 | 0.01 | 0.01 | -0.03 | 0.47 | 0.15 | 0.21 | 0.00 | 0.00 | -0.07 | 1.967 | 0.071 | 2.96 | 10.7 |
| 4.2 | 3.77 | 3.98 | 3.96 | 0.01 | 0.01 | 0.02 | 0.64 | 0.30 | 0.39 | -0.02 | -0.01 | -0.11 | 1.979 | 0.112 | 4.76 | 10.9 |
| 4.3 | 3.72 | 4.15 | 4.10 | 0.03 | 0.02 | 0.05 | 0.75 | 0.53 | 0.63 | 0.01 | 0.00 | -0.12 | 2.004 | 0.160 | 6.96 | 11.4 |
| 4.4 | 3.66 | 4.16 | 4.00 | 0.00 | 0.00 | 0.19 | 0.64 | 0.89 | 0.99 | 0.02 | 0.01 | -0.12 | 1.996 | 0.210 | 9.39 | 11.5 |
| 4.5 | 3.81 | 3.72 | 3.56 | -0.04 | -0.03 | 0.19 | 0.75 | 1.14 | 1.00 | 0.02 | 0.01 | 0.17 | 1.939 | 0.248 | 11.30 | 10.9 |
| 4.6 | 3.72 | 3.62 | 3.50 | -0.02 | -0.02 | 0.15 | 0.95 | 0.93 | 0.83 | -0.04 | -0.03 | 0.13 | 1.915 | 0.236 | 11.00 | 10.4 |
| 4.7 | 3.64 | 3.65 | 3.62 | 0.01 | 0.01 | 0.04 | 1.02 | 1.05 | 0.94 | -0.03 | -0.02 | 0.13 | 1.925 | 0.261 | 12.41 | 10.7 |
| 4.8 | 3.49 | 3.62 | 3.62 | 0.02 | 0.01 | 0.00 | 1.07 | 1.16 | 1.07 | -0.01 | -0.01 | 0.12 | 1.913 | 0.287 | 13.99 | 10.7 |
| 4.9 | 3.33 | 3.37 | 3.36 | 0.02 | 0.01 | 0.00 | 0.99 | 1.29 | 1.23 | 0.04 | 0.03 | 0.08 | 1.858 | 0.314 | 15.61 | 10.1 |
| 5.0 | 3.28 | 3.15 | 3.14 | -0.04 | -0.03 | 0.00 | 0.81 | 1.12 | 1.06 | 0.00 | 0.00 | 0.08 | 1.807 | 0.276 | 13.98 | 9.2 |
| 5.1 | 3.36 | 3.17 | 3.20 | -0.03 | -0.02 | -0.03 | 0.68 | 0.76 | 0.73 | -0.02 | -0.02 | 0.03 | 1.812 | 0.200 | 10.33 | 8.8 |
| 5.2 | 3.43 | 3.34 | 3.35 | 0.02 | 0.02 | -0.01 | 0.82 | 0.73 | 0.68 | -0.03 | -0.01 | 0.06 | 1.848 | 0.201 | 10.60 | 9.3 |
| 5.3 | 3.68 | 3.80 | 3.76 | -0.02 | -0.01 | 0.04 | 0.52 | 0.67 | 0.62 | 0.02 | 0.02 | 0.07 | 1.942 | 0.155 | 8.34 | 10.5 |
| 5.4 | 3.79 | 3.70 | 3.73 | -0.10 | -0.07 | -0.03 | 0.66 | 0.99 | 0.89 | 0.01 | 0.01 | 0.13 | 1.946 | 0.217 | 11.89 | 10.8 |
| 5.5 | 3.88 | 3.65 | 3.66 | -0.03 | -0.02 | -0.01 | 0.71 | 0.93 | 0.90 | -0.10 | -0.07 | 0.04 | 1.943 | 0.218 | 12.15 | 10.8 |
| 5.6 | 4.19 | 3.82 | 3.81 | -0.03 | -0.03 | 0.02 | 0.89 | 0.79 | 0.76 | -0.07 | -0.05 | 0.04 | 1.994 | 0.204 | 11.57 | 11.4 |
| 5.7 | 4.23 | 4.26 | 4.27 | -0.02 | -0.02 | -0.01 | 0.92 | 0.75 | 0.66 | -0.07 | -0.05 | 0.11 | 2.070 | 0.187 | 10.81 | 12.5 |
| 5.8 | 4.07 | 4.37 | 4.33 | 0.05 | 0.03 | 0.04 | 1.04 | 1.44 | 1.28 | 0.00 | 0.00 | 0.20 | 2.085 | 0.300 | 17.64 | 13.2 |
| 5.9 | 4.56 | 4.64 | 4.79 | 0.05 | 0.03 | -0.19 | 1.20 | 2.05 | 1.75 | -0.01 | 0.00 | 0.38 | 2.193 | 0.381 | 22.78 | 15.3 |
| 6.0 | 5.74 | 3.75 | 4.07 | -0.61 | -0.41 | -0.41 | 1.98 | 3.98 | 3.67 | -0.14 | -0.11 | 0.40 | 2.243 | 0.716 | 43.54 | 19.4 |
| 6.1 | 2.52 | 2.65 | 3.12 | 1.43 | 0.98 | -0.59 | 3.59 | 2.22 | 2.75 | 0.06 | 0.05 | -0.66 | 1.835 | 0.777 | 48.05 | 16.5 |
| 6.2 | 2.42 | 2.19 | 2.08 | 0.06 | 0.03 | 0.14 | 1.00 | 1.85 | 1.81 | 0.27 | 0.19 | 0.03 | 1.572 | 0.494 | 31.03 | 8.6 |
| 6.3 | 3.47 | 3.18 | 3.29 | 0.12 | 0.08 | -0.14 | 0.90 | 1.09 | 1.20 | 0.01 | 0.01 | -0.13 | 1.843 | 0.288 | 18.40 | 9.7 |
| 6.4 | 4.06 | 3.46 | 3.52 | 0.11 | 0.06 | -0.09 | 1.16 | 1.43 | 1.58 | 0.04 | 0.02 | -0.20 | 1.952 | 0.356 | 23.09 | 11.7 |
| 6.5 | 4.08 | 3.36 | 3.39 | 0.05 | 0.04 | -0.04 | 1.81 | 1.60 | 1.74 | 0.02 | 0.02 | -0.17 | 1.951 | 0.439 | 28.94 | 12.3 |
| 6.6 | 3.86 | 3.47 | 3.48 | 0.06 | 0.03 | -0.02 | 1.69 | 1.59 | 1.73 | 0.04 | 0.01 | -0.16 | 1.946 | 0.428 | 28.66 | 12.2 |
| 6.7 | 4.30 | 3.29 | 3.27 | -0.01 | -0.01 | 0.00 | 2.04 | 1.65 | 1.70 | -0.07 | -0.03 | -0.06 | 1.957 | 0.460 | 31.24 | 12.6 |
| 6.8 | 4.20 | 3.81 | 3.97 | 0.12 | 0.07 | -0.20 | 2.60 | 1.63 | 1.88 | -0.28 | -0.19 | -0.31 | 2.059 | 0.495 | 34.13 | 14.3 |
| 6.9 | 3.36 | 3.91 | 3.70 | 0.47 | 0.31 | 0.25 | 2.79 | 2.07 | 2.26 | -0.01 | -0.01 | -0.24 | 2.002 | 0.593 | 41.48 | 14.7 |
| 7.0 | 3.14 | 3.18 | 3.13 | 0.09 | 0.04 | 0.05 | 2.53 | 2.36 | 2.36 | 0.21 | 0.15 | 0.00 | 1.886 | 0.641 | 45.44 | 13.7 |
| 7.1 | 3.60 | 3.48 | 3.29 | 0.18 | 0.10 | 0.26 | 2.00 | 2.09 | 2.11 | 0.06 | 0.04 | -0.03 | 1.934 | 0.535 | 38.47 | 13.1 |
| 7.2 | 4.00 | 3.56 | 3.55 | 0.26 | 0.17 | 0.02 | 3.01 | 2.42 | 2.38 | 0.49 | 0.28 | 0.05 | 2.029 | 0.642 | 46.85 | 15.3 |
| 7.3 | 3.31 | 3.31 | 3.13 | -0.11 | -0.03 | 0.20 | 2.87 | 3.05 | 2.96 | 0.26 | 0.19 | 0.12 | 1.955 | 0.757 | 55.99 | 16.0 |
| 7.4 | 4.35 | 2.63 | 2.82 | 0.33 | 0.17 | -0.24 | 2.96 | 3.09 | 2.69 | 0.22 | 0.15 | 0.49 | 1.955 | 0.745 | 55.89 | 16.1 |
| 7.5 | 2.10 | 2.38 | 3.10 | -0.48 | -0.33 | -0.87 | 4.46 | 2.58 | 2.84 | 0.49 | 0.28 | -0.34 | 1.827 | 0.902 | 68.53 | 17.4 |
| 7.6 | 2.10 | 2.55 | 2.54 | -0.38 | -0.21 | 0.05 | 3.86 | 1.88 | 2.48 | 0.16 | 0.00 | -0.72 | 1.737 | 0.788 | 60.70 | 14.7 |
| 7.7 | 1.32 | 3.12 | 2.76 | -0.23 | -0.07 | 0.42 | 2.88 | 2.04 | 2.57 | -0.12 | -0.11 | -0.65 | 1.711 | 0.730 | 56.95 | 14.4 |
| 7.8 | 1.56 | 3.15 | 1.89 | -0.11 | -0.06 | 1.56 | 2.34 | 2.38 | 2.69 | -0.04 | 0.04 | -0.39 | 1.660 | 0.745 | 58.87 | 15.4 |
| 7.9 | 1.75 | 2.33 | 1.72 | -0.08 | -0.06 | 0.68 | 1.66 | 4.41 | 2.90 | -0.27 | -0.14 | 1.86 | 1.658 | 0.903 | 72.26 | 14.4 |
| 8.0 | 2.59 | 1.53 | 1.84 | 0.23 | 0.13 | -0.36 | 1.33 | 1.89 | 1.60 | 0.03 | 0.03 | 0.37 | 1.506 | 0.533 | 43.25 | 9.1 |
| 8.1 | 3.38 | 2.32 | 2.27 | 0.24 | 0.15 | 0.06 | 1.97 | 1.61 | 1.59 | 0.17 | 0.11 | 0.03 | 1.706 | 0.504 | 41.41 | 9.9 |
| 8.2 | 3.89 | 3.10 | 3.05 | 0.10 | 0.06 | 0.06 | 2.52 | 1.42 | 1.40 | -0.13 | -0.10 | 0.02 | 1.889 | 0.471 | 39.13 | 11.7 |
| 8.3 | 1.57 | 3.61 | 3.39 | -0.21 | -0.10 | 0.29 | 5.37 | 2.44 | 2.10 | 0.89 | 0.56 | 0.44 | 1.901 | 0.869 | 73.13 | 18.1 |
| 8.4 | 1.22 | 2.63 | 2.41 | -0.57 | -0.39 | 0.29 | 2.89 | 4.33 | 3.62 | 0.95 | 0.68 | 0.93 | 1.770 | 1.021 | 86.94 | 18.4 |
| 8.5 | 1.92 | 2.46 | 2.52 | -0.53 | -0.36 | -0.09 | 2.46 | 2.12 | 1.98 | -0.24 | -0.17 | 0.18 | 1.655 | 0.660 | 56.90 | 11.9 |
| 8.6 | 2.20 | 1.78 | 2.59 | -0.21 | -0.15 | -1.00 | 2.87 | 2.69 | 2.49 | -0.05 | -0.04 | 0.28 | 1.681 | 0.798 | 69.54 | 15.2 |
| 8.7 | 1.97 | 2.48 | 3.07 | -0.51 | -0.32 | -0.72 | 2.79 | 2.47 | 2.68 | -0.03 | -0.05 | -0.30 | 1.755 | 0.754 | 66.49 | 14.5 |
| 8.8 | 2.52 | 2.44 | 2.61 | -0.45 | -0.29 | -0.22 | 2.54 | 2.50 | 2.77 | -0.15 | -0.11 | -0.33 | 1.753 | 0.743 | 66.25 | 13.8 |
| 8.9 | 2.46 | 2.63 | 2.34 | -0.44 | -0.22 | 0.38 | 3.51 | 2.93 | 3.10 | -0.32 | -0.21 | -0.23 | 1.804 | 0.882 | 79.55 | 16.5 |
| 9.0 | 1.18 | 2.21 | 3.09 | 0.11 | 0.07 | -1.10 | 3.38 | 3.09 | 3.24 | -0.70 | -0.44 | -0.17 | 1.739 | 0.931 | 84.96 | 17.9 |
| 9.1 | 1.62 | 2.21 | 1.06 | 0.08 | 0.02 | 1.41 | 2.35 | 2.28 | 2.38 | -0.25 | -0.16 | -0.12 | 1.497 | 0.780 | 71.98 | 15.4 |
| 9.2 | 0.90 | 1.77 | 1.61 | -0.32 | -0.22 | 0.21 | 2.41 | 3.62 | 2.88 | -0.22 | -0.16 | 0.91 | 1.537 | 0.967 | 90.16 | 16.5 |
| 9.3 | 1.32 | 1.06 | 1.53 | 0.15 | 0.10 | -0.59 | 1.99 | 2.49 | 2.38 | -0.09 | -0.06 | 0.14 | 1.403 | 0.814 | 76.70 | 13.4 |
| 9.4 | 1.73 | 1.74 | 2.00 | 0.01 | 0.01 | -0.34 | 2.28 | 2.71 | 2.73 | -0.12 | -0.07 | -0.04 | 1.578 | 0.815 | 77.68 | 13.8 |
| 9.5 | 2.20 | 2.18 | 2.52 | 0.02 | 0.01 | -0.42 | 2.42 | 2.75 | 2.88 | -0.10 | -0.09 | -0.17 | 1.707 | 0.786 | 75.71 | 14.1 |
| 9.6 | 1.87 | 1.04 | 1.35 | 0.00 | 0.02 | -0.43 | 3.01 | 3.15 | 3.66 | -0.19 | -0.12 | -0.59 | 1.579 | 1.036 | 100.83 | 18.4 |
| 9.7 | 2.72 | 1.38 | 1.31 | 0.06 | 0.06 | 0.11 | 4.05 | 3.61 | 4.56 | -0.14 | -0.10 | -1.22 | 1.769 | 1.150 | 113.10 | 21.2 |
| 9.8 | 0.82 | 1.09 | 0.45 | 0.22 | 0.16 | 0.81 | 3.73 | 2.83 | 3.09 | -0.02 | -0.03 | -0.35 | 1.431 | 1.123 | 111.59 | 20.9 |
| 9.9 | 0.17 | 0.55 | 0.20 | 0.32 | 0.24 | 0.44 | 3.42 | 3.31 | 3.04 | -0.01 | 0.01 | 0.35 | 1.337 | 1.218 | 122.23 | 23.6 |
| 10.0 | -0.13 | 0.18 | 0.08 | -0.05 | -0.02 | 0.11 | 2.72 | 2.48 | 2.43 | 0.00 | 0.05 | 0.07 | 1.137 | 1.118 | 113.33 | 21.8 |
| 10.1 | -0.15 | 0.81 | 0.44 | 0.00 | -0.02 | 0.46 | 1.89 | 2.08 | 1.99 | -0.04 | 0.00 | 0.09 | 1.092 | 0.908 | 93.00 | 17.4 |
| 10.2 | 0.63 | 0.67 | 0.56 | 0.13 | 0.08 | 0.11 | 2.17 | 2.85 | 2.22 | -0.18 | -0.12 | 0.83 | 1.249 | 0.967 | 99.99 | 16.4 |
| 10.3 | 0.21 | -0.07 | 0.10 | 0.14 | 0.09 | -0.20 | 1.89 | 2.03 | 1.92 | 0.01 | 0.01 | 0.15 | 1.007 | 0.966 | 100.80 | 18.8 |
| 10.4 | 0.47 | 0.46 | 0.51 | 0.12 | 0.07 | -0.07 | 1.80 | 1.78 | 1.69 | 0.09 | 0.06 | 0.08 | 1.073 | 0.819 | 86.28 | 13.7 |
| 10.5 | 0.42 | 0.54 | 0.54 | 0.03 | 0.01 | 0.01 | 1.54 | 1.38 | 1.36 | 0.05 | 0.03 | 0.02 | 1.003 | 0.711 | 75.64 | 11.2 |
| 10.6 | 0.63 | 0.92 | 0.91 | 0.02 | 0.00 | 0.01 | 1.56 | 1.43 | 1.31 | 0.10 | 0.07 | 0.15 | 1.112 | 0.644 | 69.20 | 8.8 |
| 10.7 | 0.74 | 1.13 | 1.11 | 0.04 | 0.02 | 0.02 | 1.42 | 1.59 | 1.58 | -0.04 | -0.02 | 0.01 | 1.187 | 0.644 | 69.86 | 8.8 |
| 10.8 | 1.02 | 1.27 | 1.19 | 0.05 | 0.03 | 0.11 | 1.68 | 1.86 | 1.71 | 0.06 | 0.02 | 0.17 | 1.276 | 0.684 | 74.92 | 9.7 |
| 10.9 | 1.08 | 1.08 | 1.10 | 0.04 | 0.02 | -0.02 | 1.62 | 1.91 | 1.72 | 0.00 | 0.01 | 0.25 | 1.254 | 0.697 | 77.05 | 9.9 |
| 11.0 | 0.85 | 1.24 | 1.23 | -0.05 | -0.03 | 0.01 | 2.01 | 1.94 | 1.79 | 0.20 | 0.12 | 0.20 | 1.288 | 0.742 | 82.68 | 11.0 |
| 11.1 | 0.74 | 1.01 | 1.01 | -0.06 | -0.03 | -0.01 | 1.49 | 1.98 | 1.78 | -0.07 | -0.04 | 0.25 | 1.204 | 0.727 | 81.77 | 10.6 |
| 11.2 | 0.88 | 0.95 | 0.98 | 0.04 | 0.01 | -0.04 | 1.55 | 1.91 | 1.74 | 0.00 | -0.01 | 0.19 | 1.205 | 0.719 | 81.61 | 10.4 |
| 11.3 | 0.90 | 0.98 | 1.08 | -0.06 | -0.03 | -0.12 | 1.70 | 1.86 | 1.69 | 0.05 | 0.04 | 0.20 | 1.223 | 0.716 | 81.96 | 10.3 |
| 11.4 | 0.95 | 0.95 | 1.13 | -0.01 | -0.01 | -0.21 | 1.40 | 1.95 | 1.77 | -0.14 | -0.10 | 0.23 | 1.223 | 0.698 | 80.65 | 10.0 |
| 11.5 | 1.00 | 0.85 | 1.03 | 0.08 | 0.05 | -0.23 | 1.45 | 1.88 | 1.76 | 0.01 | 0.02 | 0.14 | 1.206 | 0.704 | 82.06 | 10.2 |
| 11.6 | 1.10 | 0.81 | 0.96 | 0.07 | 0.04 | -0.17 | 1.58 | 1.86 | 1.80 | -0.02 | -0.01 | 0.08 | 1.215 | 0.719 | 84.57 | 10.5 |
| 11.7 | 1.05 | 0.75 | 0.99 | 0.02 | 0.01 | -0.29 | 1.55 | 1.68 | 1.62 | -0.01 | -0.01 | 0.09 | 1.182 | 0.685 | 81.17 | 9.9 |
| 11.8 | 1.20 | 0.96 | 1.12 | 0.04 | 0.03 | -0.21 | 1.70 | 1.71 | 1.72 | 0.00 | 0.00 | -0.01 | 1.249 | 0.684 | 81.77 | 9.7 |
| 11.9 | 0.76 | 0.70 | 0.91 | 0.06 | 0.04 | -0.25 | 1.81 | 1.72 | 1.81 | 0.04 | 0.03 | -0.10 | 1.170 | 0.761 | 91.73 | 11.7 |
| 12.0 | 0.95 | 0.81 | 0.92 | 0.03 | 0.02 | -0.15 | 1.65 | 1.54 | 1.62 | 0.02 | 0.01 | -0.09 | 1.167 | 0.686 | 83.44 | 9.7 |
| 12.1 | 1.10 | 0.92 | 1.04 | 0.05 | 0.02 | -0.16 | 1.65 | 1.73 | 1.77 | 0.08 | 0.06 | -0.08 | 1.227 | 0.699 | 85.70 | 10.0 |
| 12.2 | 1.02 | 0.87 | 0.96 | 0.01 | 0.00 | -0.10 | 1.67 | 1.61 | 1.64 | 0.04 | 0.02 | -0.04 | 1.193 | 0.688 | 85.09 | 9.7 |
| 12.3 | 0.81 | 0.70 | 0.82 | 0.00 | 0.00 | -0.14 | 1.84 | 1.74 | 1.79 | 0.09 | 0.06 | -0.06 | 1.168 | 0.766 | 95.52 | 11.7 |
| 12.4 | 0.73 | 0.75 | 0.88 | -0.03 | -0.02 | -0.16 | 1.76 | 1.53 | 1.67 | 0.07 | 0.05 | -0.17 | 1.144 | 0.723 | 90.84 | 10.7 |
| 12.5 | 0.77 | 0.83 | 0.88 | -0.03 | -0.02 | -0.04 | 1.56 | 1.52 | 1.62 | 0.04 | 0.03 | -0.13 | 1.140 | 0.688 | 87.19 | 9.8 |
| 12.6 | 0.72 | 0.96 | 0.99 | -0.09 | -0.06 | -0.03 | 1.56 | 1.55 | 1.65 | 0.05 | 0.03 | -0.12 | 1.163 | 0.681 | 86.94 | 9.6 |
| 12.7 | 0.73 | 0.78 | 0.81 | -0.09 | -0.06 | -0.03 | 1.43 | 1.63 | 1.71 | 0.05 | 0.03 | -0.09 | 1.127 | 0.706 | 90.88 | 10.3 |
| 12.8 | 0.99 | 0.86 | 0.83 | -0.06 | -0.05 | 0.03 | 1.53 | 1.67 | 1.77 | -0.03 | -0.02 | -0.12 | 1.178 | 0.703 | 91.24 | 10.1 |
| 12.9 | 0.87 | 0.70 | 0.67 | -0.02 | -0.01 | 0.05 | 1.50 | 1.59 | 1.65 | -0.02 | -0.01 | -0.07 | 1.117 | 0.707 | 92.41 | 10.3 |
| 13.0 | 0.92 | 0.77 | 0.72 | -0.04 | -0.03 | 0.06 | 1.61 | 1.55 | 1.53 | -0.02 | -0.02 | 0.04 | 1.132 | 0.690 | 90.97 | 9.9 |
| 13.1 | 0.85 | 0.78 | 0.83 | -0.02 | -0.01 | -0.06 | 1.66 | 1.54 | 1.50 | -0.04 | -0.03 | 0.05 | 1.139 | 0.689 | 91.49 | 9.8 |
| 13.2 | 0.84 | 0.80 | 0.79 | 0.01 | 0.00 | 0.01 | 1.92 | 1.66 | 1.78 | -0.02 | -0.01 | -0.14 | 1.177 | 0.758 | 101.41 | 11.4 |
| 13.3 | 0.56 | 0.70 | 0.74 | -0.03 | -0.02 | -0.05 | 1.82 | 1.61 | 1.57 | 0.01 | -0.01 | 0.05 | 1.109 | 0.752 | 101.42 | 11.5 |
| 13.5 | 0.47 | 0.57 | 0.53 | -0.04 | -0.02 | 0.04 | 1.54 | 1.40 | 1.43 | -0.08 | -0.05 | -0.03 | 1.019 | 0.716 | 97.95 | 11.2 |
| 14.0 | 0.51 | 0.68 | 0.73 | 0.07 | 0.05 | -0.07 | 1.22 | 1.33 | 1.35 | -0.04 | -0.02 | -0.02 | 1.021 | 0.636 | 90.18 | 9.1 |
| 14.5 | 0.65 | 0.78 | 0.78 | 0.07 | 0.05 | 0.00 | 1.01 | 1.23 | 1.23 | 0.08 | 0.05 | -0.01 | 1.027 | 0.563 | 82.69 | 7.2 |
| 15.0 | 0.74 | 0.64 | 0.63 | 0.04 | 0.02 | 0.03 | 1.01 | 1.29 | 1.19 | 0.03 | 0.02 | 0.12 | 1.003 | 0.580 | 88.25 | 7.8 |
| 15.5 | 0.64 | 0.56 | 0.55 | -0.04 | -0.03 | 0.02 | 1.20 | 1.23 | 1.18 | 0.00 | 0.00 | 0.07 | 0.981 | 0.614 | 96.47 | 8.8 |
| 16.0 | 0.66 | 0.44 | 0.48 | -0.05 | -0.04 | -0.04 | 0.98 | 1.07 | 1.11 | -0.06 | -0.04 | -0.04 | 0.923 | 0.571 | 92.63 | 8.3 |
| 16.5 | 0.69 | 0.55 | 0.52 | 0.02 | 0.01 | 0.04 | 1.04 | 0.93 | 0.98 | -0.01 | -0.01 | -0.06 | 0.930 | 0.529 | 88.47 | 7.2 |
| 17.0 | 0.62 | 0.66 | 0.63 | 0.03 | 0.02 | 0.03 | 0.89 | 0.87 | 0.89 | 0.03 | 0.01 | -0.03 | 0.929 | 0.475 | 81.90 | 5.9 |
| 17.5 | 0.71 | 0.75 | 0.69 | 0.03 | 0.02 | 0.07 | 0.92 | 0.80 | 0.86 | 0.04 | 0.03 | -0.08 | 0.957 | 0.450 | 79.77 | 5.1 |
| 18.0 | 0.66 | 0.65 | 0.65 | -0.05 | -0.03 | 0.00 | 0.85 | 0.84 | 0.85 | -0.01 | -0.01 | -0.01 | 0.929 | 0.456 | 83.25 | 5.5 |
| 18.5 | 0.78 | 0.76 | 0.75 | 0.02 | 0.02 | 0.02 | 0.91 | 0.96 | 0.97 | -0.01 | 0.00 | -0.01 | 0.994 | 0.475 | 89.10 | 5.4 |
| 19.0 | 0.64 | 0.60 | 0.58 | 0.05 | 0.03 | 0.02 | 0.99 | 0.94 | 0.96 | 0.00 | 0.00 | -0.03 | 0.933 | 0.516 | 99.36 | 6.8 |
| 19.5 | 0.61 | 0.69 | 0.67 | 0.02 | 0.01 | 0.02 | 0.88 | 0.84 | 0.86 | 0.02 | 0.01 | -0.02 | 0.931 | 0.462 | 91.25 | 5.5 |
| 20.0 | 0.62 | 0.51 | 0.52 | -0.04 | -0.03 | -0.01 | 0.89 | 0.82 | 0.81 | 0.00 | 0.00 | 0.02 | 0.883 | 0.476 | 96.57 | 6.4 |
| 20.5 | 0.53 | 0.50 | 0.52 | 0.01 | 0.01 | -0.01 | 0.96 | 0.80 | 0.83 | 0.03 | 0.02 | -0.03 | 0.872 | 0.494 | 102.61 | 7.0 |
| 21.0 | 0.52 | 0.48 | 0.47 | 0.00 | 0.00 | 0.01 | 0.86 | 0.73 | 0.74 | 0.02 | 0.01 | -0.02 | 0.838 | 0.465 | 98.93 | 6.8 |
| 21.5 | 0.47 | 0.52 | 0.53 | 0.01 | 0.01 | -0.01 | 0.73 | 0.67 | 0.67 | -0.02 | -0.01 | 0.00 | 0.826 | 0.417 | 90.78 | 5.8 |
| 22.0 | 0.45 | 0.55 | 0.48 | 0.03 | 0.02 | 0.09 | 0.85 | 0.95 | 1.29 | 0.00 | 0.01 | -0.42 | 0.904 | 0.569 | 126.96 | 8.4 |
| 22.5 | 0.40 | 0.47 | 0.49 | 0.01 | 0.01 | -0.04 | 0.74 | 0.61 | 0.63 | 0.02 | 0.01 | -0.03 | 0.793 | 0.417 | 95.12 | 6.4 |
| 23.0 | 0.46 | 0.60 | 0.55 | -0.02 | -0.01 | 0.06 | 0.55 | 0.60 | 0.59 | 0.01 | 0.01 | 0.01 | 0.814 | 0.354 | 82.58 | 4.8 |
| 23.5 | 0.37 | 0.49 | 0.49 | 0.00 | 0.00 | 0.00 | 0.57 | 0.59 | 0.54 | -0.01 | -0.01 | 0.06 | 0.766 | 0.371 | 88.33 | 6.0 |
| 24.0 | 0.41 | 0.45 | 0.45 | -0.01 | -0.01 | 0.00 | 0.52 | 0.57 | 0.56 | 0.01 | 0.01 | 0.01 | 0.757 | 0.365 | 88.82 | 6.0 |
| 24.5 | 0.36 | 0.42 | 0.40 | 0.00 | 0.00 | 0.03 | 0.54 | 0.48 | 0.48 | 0.00 | 0.01 | 0.00 | 0.717 | 0.347 | 86.28 | 6.6 |
| 25.0 | 0.41 | 0.48 | 0.48 | -0.01 | -0.01 | 0.01 | 0.40 | 0.43 | 0.41 | -0.01 | -0.01 | 0.03 | 0.732 | 0.281 | 71.14 | 5.0 |

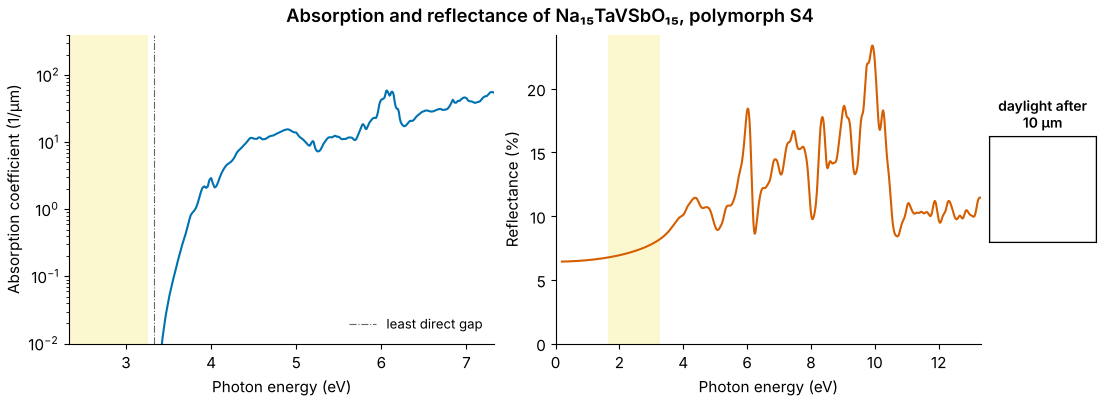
The absorption coefficient of the mean permittivity (left), and the reflectance face on as a mean over polarisations, smoothed by 0.05 eV (middle), moved up by 1.13 eV to HSE06's gap. Yellow marks the visible range. The square is the colour of daylight after 10 µm of the crystal, with no loss to reflection.

Daylight that has passed 10 µm of the crystal has the CIELAB coordinates L* 100, a* 0, b* 0, which is colourless. With no shift it has L* 94, a* -8, b* 124, which is yellow. Daylight and the eye are the CIE's standards, D65 and the observer of 1931. Excitons, which are left out, absorb below the gap, and so could colour it.

These are the most prominent peaks of the mean ε₂ between bands below 13 eV, after smoothing by 0.1 eV. The shares are those of the transitions within 0.25 eV of each, by the shells on which they start and end.

| Energy (eV) | ε₂ | Largest shares |
| --- | --- | --- |
| 4.84 | 1.08 | O p → V d 37%, O p → O p 28% and O p → Na s 11% |
| 6.04 | 2.64 | O p → V d 53% and O p → O p 24% |
| 7.46 | 3.03 | O p → O p 27%, O p → Ta d 26% and O p → V d 24% |
| 8.36 | 2.91 | O p → V d 28%, O p → O p 23% and O p → Ta d 13% |
| 9.00 | 3.22 | O p → O p 25%, O p → V d 20% and O p → Ta d 13% |
| 9.72 | 3.44 | O p → O p 24%, O p → Ta d 16% and O p → V d 12% |

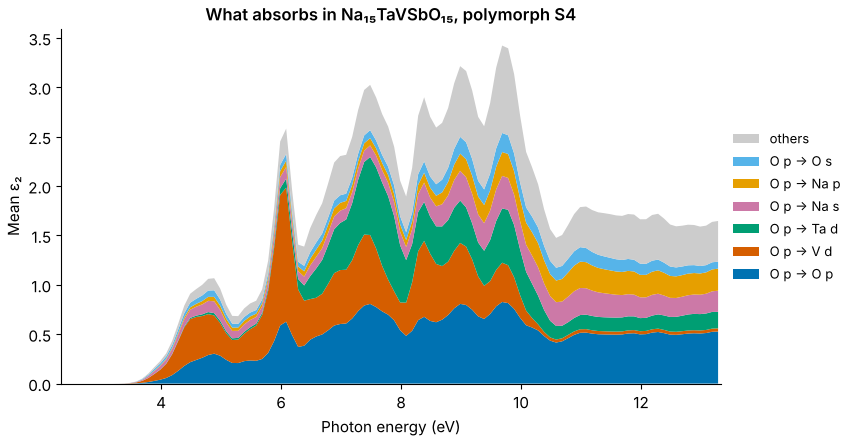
The mean ε₂, moved up by 1.13 eV to HSE06's gap, smoothed by 0.1 eV and split by the shells on which its transitions start and end. The shares are those at the coarser mesh's points, by the states' weights in the atoms' spheres.

#### Energy loss and films

A fast electron loses energy in proportion to −Im(1/ε), which peaks at a plasmon, where ε₁ passes through zero. A peak at which ε₁ stays far from zero comes from transitions between bands, and the main plasmon can lie above the range shown. Local fields, which are left out, move such peaks, and transitions above 30 eV count here only by their static part. The curve is highest near the end of its range, and isn't reliable there, since local fields can damp such a rise strongly and the calculated bands are running out.

A free-standing film of thickness d passes the share |(1 − r²) e^(iδ) / (1 − r² e^(2iδ))|² of the light, with r = (√ε − 1)/(√ε + 1) and δ = 2π √ε d/λ. The table gives it in %, for the mean permittivity.

| Wavelength (nm) | 50 nm | 200 nm | 1000 nm |
| --- | --- | --- | --- |
| 193 | 24.5 | 0.6 | 0.0 |
| 248 | 43.2 | 5.2 | 0.0 |
| 355 | 70.6 | 97.3 | 73.4 |
| 405 | 73.7 | 85.0 | 87.7 |
| 486 | 78.3 | 75.4 | 92.1 |
| 589 | 83.1 | 92.5 | 92.8 |
| 656 | 85.5 | 99.4 | 88.9 |
| 1064 | 93.5 | 80.0 | 92.2 |
| 1550 | 96.8 | 77.8 | 92.6 |
| 2500 | 98.7 | 85.8 | 81.3 |

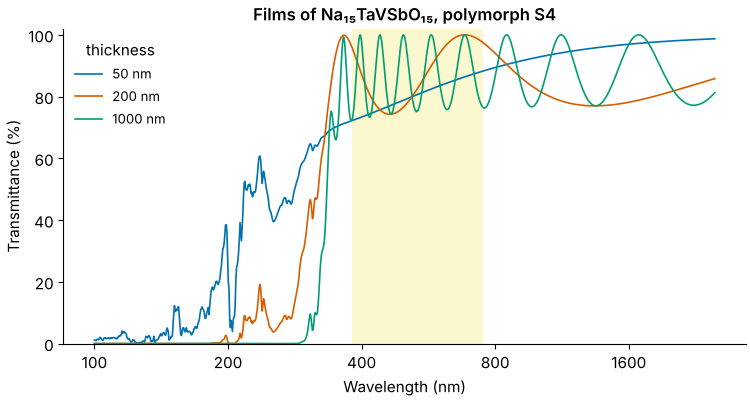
The transmittance of free-standing films of fine grains, with their interference fringes, moved up by 1.13 eV to HSE06's gap. Yellow marks the visible range.

#### Refractive index

Under the gap the principal indices are the roots of the tensor's eigenvalues, and the birefringence is the greatest less the least. The lattice's part, which lowers the index in the infrared, is left out.

| Wavelength (nm) | Least | Middle | Greatest | Mean | Birefringence |
| --- | --- | --- | --- | --- | --- |
| 405 | 1.776 | 1.777 | 1.786 | 1.780 | 0.010 |
| 486 | 1.738 | 1.740 | 1.747 | 1.742 | 0.009 |
| 589 | 1.716 | 1.718 | 1.724 | 1.719 | 0.008 |
| 656 | 1.707 | 1.709 | 1.716 | 1.711 | 0.008 |
| 1064 | 1.687 | 1.689 | 1.695 | 1.691 | 0.008 |
| 1550 | 1.681 | 1.683 | 1.689 | 1.685 | 0.008 |
| 2500 | 1.678 | 1.680 | 1.686 | 1.681 | 0.008 |
| 5000 | 1.677 | 1.679 | 1.684 | 1.680 | 0.008 |

The Abbe number is (n₅₈₉ − 1)/(n₄₈₆ − n₆₅₆) = 0.7192/0.03106 = 23. Infrared phonons and excitons, which are missing, would both lower it.

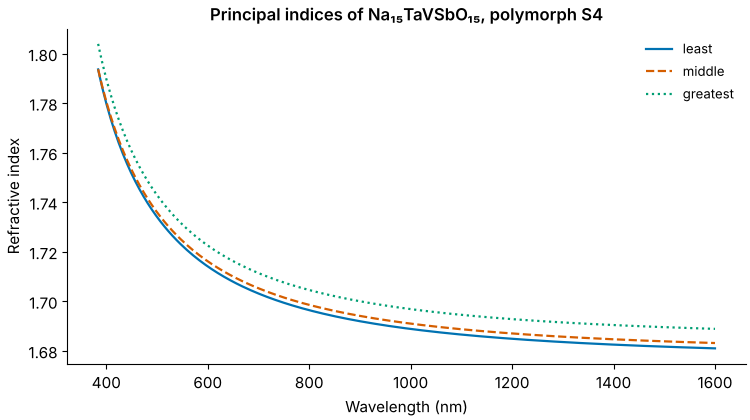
The three principal refractive indices where the crystal doesn't absorb by direct transitions, moved up by 1.13 eV to HSE06's gap. The lattice's part is left out.

Up to 2.50 eV the mean permittivity fits Sellmeier's form n² = 1.8796 + 0.9410 λ²/(λ² − 0.04356), with λ in µm, and misses by 6.7e-05 as a root mean square. From it come the group index, n − λ dn/dλ, and the dispersion of the group velocity, λ³/(2πc²) d²n/dλ². The lattice's part, which turns the dispersion negative in the infrared, is left out.

| Wavelength (nm) | Index | Group index | Dispersion (fs²/mm) |
| --- | --- | --- | --- |
| 589 | 1.719 | 1.809 | 330 |
| 656 | 1.711 | 1.780 | 273 |
| 1064 | 1.691 | 1.714 | 137 |
| 1550 | 1.685 | 1.695 | 88 |
| 2500 | 1.681 | 1.685 | 53 |

#### Excitons

The band structure's run gave the edges' curvatures along x, y and z, as inverse masses in units of the free electron's: 0.483, 0.031, 0.073 for holes and 1.753, 1.732, 1.701 for electrons. Their means are 0.196 and 1.729, so the reduced mass is μ = 1/(0.196 + 1.729) = 0.520. With the electronic permittivity ε = 2.82, the hydrogen model binds an exciton by 13.606 eV × μ/ε² = 889 meV, at a radius of 0.529 Å × ε/μ = 2.9 Å. That radius is under 8 Å, the least at which the model is trusted here, so the number only says that the exciton is tightly bound.

#### As a solar absorber

A film of thickness d with a mirror behind it absorbs the share 1 − exp(−2αd) of each energy in the standard spectrum AM1.5G (ASTM G173, 1000 W/m²), which gives its short-circuit current J. Its dark current is taken as the emission of a perfect absorber with its gap of 3.3292 eV, without spin–orbit coupling, at 300 K: J₀ = 2πq (kT)³ (x² + 2x + 2) exp(−x)/(h³c²) = 5.44e-50 mA/cm², with q the electron's charge and x the gap over kT. So a weak edge lowers the current, and isn't allowed to raise the open-circuit voltage, V = kT ln(J/J₀ + 1)/q. The efficiency is the greatest power on the diode's curve, J × V × the fill factor, over the sunlight's. All the sunlight above the gap would give 0.8 mA/cm² and 2.1%, which is Shockley and Queisser's limit. Defects, reflection and transport are left out.

| Thickness (nm) | J (mA/cm²) | Share of the light above the gap (%) | V (V) | Fill factor | Efficiency (%) |
| --- | --- | --- | --- | --- | --- |
| 50 | 0.02 | 3 | 2.836 | 0.948 | 0.1 |
| 100 | 0.05 | 6 | 2.853 | 0.949 | 0.1 |
| 200 | 0.08 | 11 | 2.868 | 0.949 | 0.2 |
| 500 | 0.16 | 21 | 2.885 | 0.949 | 0.4 |
| 1000 | 0.23 | 30 | 2.894 | 0.949 | 0.6 |
| 2000 | 0.30 | 40 | 2.902 | 0.949 | 0.8 |
| 5000 | 0.40 | 52 | 2.909 | 0.950 | 1.1 |

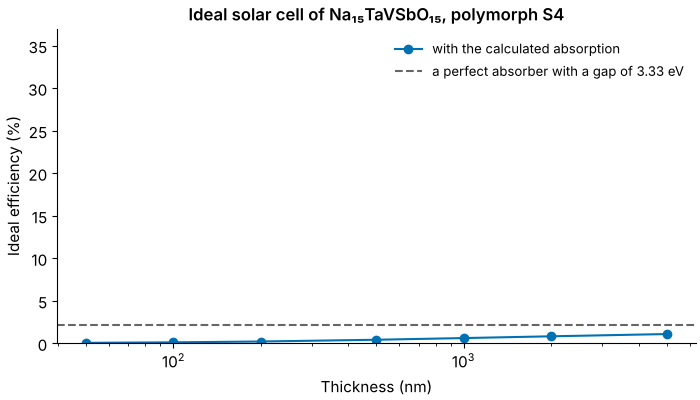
An ideal solar cell's efficiency against the film's thickness, with two passes of the light and a perfect absorber's dark current.

#### Error bars

Each value was found again from the coarser mesh's spectrum, and with the gap raised by its own error bar. Its error bar is the root of the sum of the two changes' squares. That covers the sampling of the Brillouin zone alone. The last column has each value with r²SCAN+rVV10's own gap, and so shows how much it hangs on the functional. Neither covers excitons, local fields or the lattice's motion.

|  | Finer mesh | Coarser mesh | Gap raised by its error bar | ± | With no shift |
| --- | --- | --- | --- | --- | --- |
| Mean electronic permittivity after the shift | 2.821 | 2.828 | 2.820 | 0.007 | 3.091 |
| Least principal permittivity | 2.809 | 2.816 | 2.809 | 0.007 | 3.078 |
| Greatest principal permittivity | 2.836 | 2.846 | 2.835 | 0.010 | 3.109 |
| Mean index at 589 nm | 1.7192 | 1.7216 | 1.7191 | 0.0024 | – |
| Birefringence at 589 nm without local fields | 0.0085 | 0.0101 | 0.0085 | 0.0016 | – |
| Abbe number | 23.2 | 23.2 | 23.2 | 0.0 | – |
| Energy at which absorption first reaches 1 per µm (eV) | 3.811 | 3.835 | 3.812 | 0.024 | 2.724 |
| Absorption 0.5 eV above the least direct gap (1/µm) | 1.12 | 0.94 | 1.12 | 0.18 | 0.76 |
| Absorption 1 eV above the least direct gap (1/µm) | 7.64 | 7.65 | 7.64 | 0.01 | 5.55 |
| Ideal solar efficiency of a 500 nm film (%) | 0.43 | 0.38 | 0.43 | 0.05 | 7.55 |
| Ideal solar efficiency of a 2 µm film (%) | 0.83 | 0.75 | 0.83 | 0.09 | 10.74 |
| Solar limit of a perfect absorber with the same gap (%) | 2.11 | 2.11 | 2.11 | 0.00 | 18.70 |
| Reflectance at 589 nm (%) | 7.00 | 7.03 | 6.99 | 0.03 | 8.72 |

The error bar of HSE06's gaps is the 0.0008 eV between its two meshes, and covers the mesh alone.

#### Limits

The shift rests on HSE06. Another hybrid can give another gap, which the error bars don't cover.

The exciton's radius is too small for the hydrogen model, so its binding is only a rough size.

Local fields differ between the axes, so they can change the birefringence by far more than its error bar here. A self-consistent response to a field includes them, and this spectrum doesn't.

```

mean index at 589 nm: 1.749, not 1.719 (2% more)
local fields are still left out, and the other values, tables and pictures keep the first bands
wall time: 856 s on 16 CPU cores (AMD EPYC)
```

Further known sources of error: the limited number of empty bands.

## Carrier masses

The bands are VASP's, in r²SCAN, with a Hubbard U where the polymorph has one.

### Carrier masses of Na15TaVSbO15 (S4)

State S29 stands for the polymorph. Values are also given for S4, which has no share of its own.

### Ordering S29

#### The bands

The cell, in Å, is the one relaxed in r²SCAN+rVV10, with 33 atoms. Tensors below are in its Cartesian frame, directions in square brackets are the nearest short multiples of its vectors, within 8°, and k-points are fractions of its reciprocal vectors.

```
    6.4100    -0.0407    -0.0869
    1.6934     8.5112    -0.1523
    1.7745     3.0319     7.9368
```

The density was found in r²SCAN without spin–orbit coupling, in VASP, with plane waves to 500 eV on a 4×3×3 mesh. rVV10, which serves the forces, is left out.

VASP printed these iterations, with the energy, its change and the residuals:

```
       N       E                     dE             d eps       ncg     rms          rms(c)
DAV:   1    -0.302929247600E+03   -0.30293E+03   -0.58779E+00  8150   0.170E+01    0.365E+01
DAV:   2    -0.302911689299E+03    0.17558E-01   -0.63108E-01  9980   0.103E+01    0.233E+01
DAV:   3    -0.304253907384E+03   -0.13422E+01   -0.20087E+00  9930   0.162E+01    0.111E+01
DAV:   4    -0.302798627789E+03    0.14553E+01   -0.16666E+00 10290   0.160E+01    0.103E+00
DAV:   5    -0.302803489854E+03   -0.48621E-02   -0.22898E-01  8880   0.165E+00    0.651E-01
DAV:   6    -0.302801915974E+03    0.15739E-02   -0.92910E-03  9880   0.536E-01    0.346E-01
DAV:   7    -0.302801236087E+03    0.67989E-03   -0.17184E-03  9070   0.351E-01    0.118E-01
DAV:   8    -0.302801266489E+03   -0.30402E-04   -0.29892E-04  6660   0.143E-01    0.479E-02
DAV:   9    -0.302801268694E+03   -0.22053E-05   -0.45710E-05  4460   0.872E-02
   1 F= -.30280127E+03 E0= -.30280127E+03  d E =-.151987E-15
```

Transport needs the bands' slopes within a few kT of each edge, which a uniform mesh smooths over where a valley is narrow. So the levels were found on an 8×6×6 mesh, and its spacing was then halved, up to three times, wherever a band bends sharply near an edge. That gave 191 distinct k-points, 148 of them on the uniform mesh. 15 valence and 4 conduction bands come within 1.2 eV of the edges, and BoltzTraP2 fitted each by a Fourier series that reaches 92 Å in real space. The density, the levels and the fit took 729 s on 60 CPUs (Intel Xeon).

These are the levels in eV that VASP returned at the 160 k-points that come nearest to either edge, with the nearest first. V1 is the highest valence level and C1 the lowest conduction level.

| k | V3 | V2 | V1 | C1 | C2 | C3 |
| --- | --- | --- | --- | --- | --- | --- |
| (0, 0, 0) | 1.7544 | 1.8483 | 1.8957 | 4.1820 | 4.5790 | 4.5890 |
| (0, 0.083, 0.083) | 1.7531 | 1.8490 | 1.8957 | 4.2167 | 4.5868 | 4.5905 |
| (0, 0.167, 0.167) | 1.7499 | 1.8511 | 1.8953 | 4.3066 | 4.5947 | 4.6180 |
| (0, 0.333, 0.333) | 1.7410 | 1.8570 | 1.8949 | 4.4575 | 4.6063 | 4.8674 |
| (0, 0.5, 0.5) | 1.7366 | 1.8601 | 1.8947 | 4.4840 | 4.6120 | 5.1407 |
| (0, 0, 0.083) | 1.7522 | 1.8488 | 1.8947 | 4.2078 | 4.5792 | 4.5936 |
| (0, 0.083, 0) | 1.7522 | 1.8489 | 1.8947 | 4.2078 | 4.5792 | 4.5936 |
| (0, 0.083, 0.167) | 1.7498 | 1.8502 | 1.8945 | 4.2715 | 4.5877 | 4.6063 |
| (0, 0.167, 0.083) | 1.7498 | 1.8502 | 1.8945 | 4.2715 | 4.5878 | 4.6062 |
| (0, 0.083, −0.083) | 1.7472 | 1.8497 | 1.8920 | 4.2478 | 4.5760 | 4.6032 |
| (0, 0, 0.167) | 1.7461 | 1.8503 | 1.8919 | 4.2782 | 4.5794 | 4.6108 |
| (0, 0.167, 0) | 1.7461 | 1.8503 | 1.8919 | 4.2782 | 4.5794 | 4.6107 |
| (0, 0.083, 0.25) | 1.7430 | 1.8520 | 1.8917 | 4.3537 | 4.5867 | 4.6461 |
| (0, 0.25, 0.083) | 1.7430 | 1.8522 | 1.8916 | 4.3538 | 4.5868 | 4.6459 |
| (0, 0.167, 0.333) | 1.7391 | 1.8546 | 1.8915 | 4.4279 | 4.5940 | 4.7430 |
| (0, 0.333, 0.167) | 1.7390 | 1.8547 | 1.8915 | 4.4279 | 4.5941 | 4.7427 |
| (0, 0.333, 0.5) | 1.7318 | 1.8589 | 1.8912 | 4.4832 | 4.6042 | 5.0774 |
| (0, 0.5, 0.333) | 1.7318 | 1.8590 | 1.8911 | 4.4832 | 4.6042 | 5.0772 |
| (0.062, −0.083, −0.083) | 1.7492 | 1.8444 | 1.8891 | 4.2583 | 4.5905 | 4.5912 |
| (0.062, 0, 0) | 1.7541 | 1.8444 | 1.8890 | 4.2081 | 4.5827 | 4.5889 |
| (0.062, 0.083, 0.083) | 1.7570 | 1.8461 | 1.8888 | 4.2245 | 4.5896 | 4.5913 |
| (0, 0.083, −0.167) | 1.7392 | 1.8512 | 1.8883 | 4.3251 | 4.5753 | 4.6270 |
| (0, 0.167, −0.083) | 1.7393 | 1.8513 | 1.8883 | 4.3252 | 4.5753 | 4.6269 |
| (0, 0, 0.25) | 1.7374 | 1.8522 | 1.8882 | 4.3697 | 4.5795 | 4.6538 |
| (0, 0.25, 0) | 1.7374 | 1.8523 | 1.8881 | 4.3697 | 4.5795 | 4.6536 |
| (0.062, 0, −0.083) | 1.7501 | 1.8446 | 1.8880 | 4.2416 | 4.5815 | 4.5952 |
| (0.062, −0.083, 0) | 1.7501 | 1.8446 | 1.8880 | 4.2416 | 4.5814 | 4.5952 |
| (0.062, 0, 0.083) | 1.7541 | 1.8454 | 1.8879 | 4.2245 | 4.5812 | 4.5954 |
| (0.062, 0.083, 0) | 1.7541 | 1.8454 | 1.8879 | 4.2245 | 4.5813 | 4.5954 |
| (0.062, 0.083, 0.167) | 1.7556 | 1.8476 | 1.8875 | 4.2708 | 4.5872 | 4.6103 |
| (0.062, 0.167, 0.083) | 1.7556 | 1.8477 | 1.8875 | 4.2708 | 4.5873 | 4.6102 |
| (0.062, 0, −0.167) | 1.7427 | 1.8459 | 1.8852 | 4.3160 | 4.5813 | 4.6150 |
| (0.062, 0.083, −0.083) | 1.7474 | 1.8459 | 1.8852 | 4.2720 | 4.5773 | 4.6064 |
| (0.062, −0.167, 0) | 1.7427 | 1.8460 | 1.8852 | 4.3160 | 4.5813 | 4.6149 |
| (0.062, −0.083, 0.083) | 1.7474 | 1.8460 | 1.8851 | 4.2719 | 4.5773 | 4.6065 |
| (0.062, 0, 0.167) | 1.7501 | 1.8473 | 1.8849 | 4.2855 | 4.5795 | 4.6153 |
| (0.062, 0.167, 0) | 1.7501 | 1.8474 | 1.8849 | 4.2855 | 4.5796 | 4.6152 |
| (0, 0, 0.333) | 1.7280 | 1.8541 | 1.8847 | 4.4421 | 4.5795 | 4.7471 |
| (0.062, 0.083, 0.25) | 1.7504 | 1.8496 | 1.8847 | 4.3472 | 4.5854 | 4.6497 |
| (0, 0.167, −0.167) | 1.7306 | 1.8528 | 1.8846 | 4.3940 | 4.5747 | 4.6674 |
| (0.062, 0.25, 0.083) | 1.7503 | 1.8497 | 1.8846 | 4.3472 | 4.5855 | 4.6495 |
| (0, 0.167, 0.5) | 1.7222 | 1.8568 | 1.8845 | 4.4839 | 4.5880 | 4.9960 |
| (0, 0.333, 0) | 1.7280 | 1.8543 | 1.8845 | 4.4421 | 4.5795 | 4.7467 |
| (0, 0.5, 0.167) | 1.7222 | 1.8570 | 1.8844 | 4.4839 | 4.5880 | 4.9954 |
| (0, 0.333, −0.333) | 1.7190 | 1.8585 | 1.8842 | 4.4920 | 4.5919 | 5.1140 |
| (0, 0, 0.5) | 1.7174 | 1.8557 | 1.8814 | 4.4859 | 4.5794 | 4.9705 |
| (0.062, 0.083, −0.167) | 1.7382 | 1.8474 | 1.8814 | 4.3527 | 4.5766 | 4.6332 |
| (0.062, −0.167, 0.083) | 1.7382 | 1.8475 | 1.8813 | 4.3527 | 4.5766 | 4.6331 |
| (0, 0.167, −0.333) | 1.7172 | 1.8560 | 1.8812 | 4.4802 | 4.5798 | 4.8878 |
| (0, 0.5, 0) | 1.7174 | 1.8560 | 1.8812 | 4.4860 | 4.5795 | 4.9698 |
| (0.062, 0, 0.25) | 1.7431 | 1.8494 | 1.8811 | 4.3697 | 4.5787 | 4.6593 |
| (0.062, 0.25, 0) | 1.7431 | 1.8495 | 1.8811 | 4.3698 | 4.5788 | 4.6592 |
| (0, 0.333, −0.167) | 1.7171 | 1.8561 | 1.8810 | 4.4802 | 4.5798 | 4.8876 |
| (0.125, 0, 0) | 1.7539 | 1.8336 | 1.8711 | 4.2819 | 4.5885 | 4.5942 |
| (0.125, −0.083, −0.083) | 1.7465 | 1.8328 | 1.8710 | 4.3416 | 4.5913 | 4.6053 |
| (0.125, 0.083, 0.083) | 1.7601 | 1.8362 | 1.8708 | 4.2800 | 4.5885 | 4.6037 |
| (0.125, −0.167, −0.167) | 1.7405 | 1.8343 | 1.8705 | 4.4271 | 4.5962 | 4.6598 |
| (0.125, 0.167, 0.167) | 1.7637 | 1.8399 | 1.8703 | 4.3322 | 4.5914 | 4.6358 |
| (0.125, 0, −0.083) | 1.7488 | 1.8334 | 1.8699 | 4.3200 | 4.5857 | 4.6043 |
| (0.125, −0.083, 0) | 1.7488 | 1.8334 | 1.8699 | 4.3199 | 4.5856 | 4.6044 |
| (0.125, 0, 0.083) | 1.7557 | 1.8352 | 1.8698 | 4.2885 | 4.5841 | 4.6043 |
| (0.125, 0.083, 0) | 1.7557 | 1.8351 | 1.8698 | 4.2886 | 4.5842 | 4.6042 |
| (0.125, −0.333, −0.333) | 1.7392 | 1.8418 | 1.8696 | 4.4987 | 4.6068 | 4.9851 |
| (0.125, 0.333, 0.333) | 1.7615 | 1.8465 | 1.8693 | 4.4597 | 4.6020 | 4.8498 |
| (0.125, 0.5, 0.5) | 1.7500 | 1.8478 | 1.8692 | 4.4998 | 4.6097 | 5.1554 |
| (0.125, 0, −0.167) | 1.7413 | 1.8348 | 1.8668 | 4.3899 | 4.5843 | 4.6334 |
| (0.125, −0.167, 0) | 1.7413 | 1.8348 | 1.8667 | 4.3898 | 4.5843 | 4.6333 |
| (0.125, 0, 0.167) | 1.7540 | 1.8375 | 1.8665 | 4.3361 | 4.5807 | 4.6290 |
| (0.125, 0.167, 0) | 1.7540 | 1.8376 | 1.8665 | 4.3362 | 4.5807 | 4.6290 |
| (0.125, −0.167, −0.333) | 1.7333 | 1.8385 | 1.8662 | 4.4898 | 4.5969 | 4.8422 |
| (0.125, −0.333, −0.167) | 1.7333 | 1.8387 | 1.8660 | 4.4898 | 4.5970 | 4.8418 |
| (0.125, 0.167, 0.333) | 1.7579 | 1.8437 | 1.8655 | 4.4330 | 4.5907 | 4.7510 |
| (0.125, 0.333, 0.167) | 1.7579 | 1.8438 | 1.8655 | 4.4330 | 4.5908 | 4.7509 |
| (0.125, −0.333, 0.5) | 1.7391 | 1.8453 | 1.8653 | 4.5064 | 4.6043 | 5.1642 |
| (0.125, 0.5, −0.333) | 1.7392 | 1.8454 | 1.8652 | 4.5064 | 4.6044 | 5.1639 |
| (0.125, 0.333, 0.5) | 1.7508 | 1.8477 | 1.8650 | 4.4934 | 4.6017 | 5.0581 |
| (0.125, 0.5, 0.333) | 1.7508 | 1.8478 | 1.8650 | 4.4934 | 4.6017 | 5.0580 |
| (0.125, 0, −0.333) | 1.7277 | 1.8394 | 1.8584 | 4.4934 | 4.5837 | 4.8322 |
| (0.125, 0.167, −0.167) | 1.7359 | 1.8396 | 1.8581 | 4.4518 | 4.5770 | 4.7104 |
| (0.125, −0.333, 0) | 1.7277 | 1.8398 | 1.8581 | 4.4935 | 4.5838 | 4.8317 |
| (0.125, −0.167, 0.167) | 1.7358 | 1.8396 | 1.8580 | 4.4518 | 4.5770 | 4.7101 |
| (0.125, −0.167, 0.5) | 1.7270 | 1.8424 | 1.8580 | 4.5095 | 4.5904 | 5.0940 |
| (0.125, 0, 0.333) | 1.7424 | 1.8417 | 1.8579 | 4.4610 | 4.5789 | 4.7767 |
| (0.125, 0.333, 0) | 1.7424 | 1.8420 | 1.8577 | 4.4611 | 4.5789 | 4.7767 |
| (0.125, 0.5, −0.167) | 1.7270 | 1.8428 | 1.8577 | 4.5096 | 4.5905 | 5.0933 |
| (0.125, 0.167, 0.5) | 1.7416 | 1.8452 | 1.8576 | 4.4954 | 4.5873 | 5.0028 |
| (0.125, 0.5, 0.167) | 1.7416 | 1.8455 | 1.8574 | 4.4955 | 4.5873 | 5.0027 |
| (0.125, −0.333, 0.333) | 1.7342 | 1.8462 | 1.8571 | 4.5090 | 4.5925 | 5.1641 |
| (0.125, 0.333, −0.333) | 1.7343 | 1.8463 | 1.8570 | 4.5090 | 4.5925 | 5.1641 |
| (0.125, 0, 0.5) | 1.7289 | 1.8421 | 1.8545 | 4.5054 | 4.5813 | 5.0287 |
| (0.125, 0.5, 0) | 1.7289 | 1.8427 | 1.8540 | 4.5055 | 4.5813 | 5.0283 |
| (0.125, 0.167, −0.333) | 1.7292 | 1.8434 | 1.8539 | 4.5052 | 4.5821 | 4.9648 |
| (0.125, −0.167, 0.333) | 1.7288 | 1.8430 | 1.8539 | 4.5017 | 4.5812 | 4.9399 |
| (0.125, 0.333, −0.167) | 1.7289 | 1.8433 | 1.8537 | 4.5018 | 4.5812 | 4.9401 |
| (0.125, −0.333, 0.167) | 1.7291 | 1.8437 | 1.8536 | 4.5052 | 4.5821 | 4.9643 |
| (0.188, 0, 0) | 1.7538 | 1.8174 | 1.8471 | 4.3891 | 4.5879 | 4.6182 |
| (0.188, 0.083, 0.083) | 1.7617 | 1.8209 | 1.8471 | 4.3722 | 4.5873 | 4.6263 |
| (0.188, 0.083, 0) | 1.7565 | 1.8195 | 1.8458 | 4.3871 | 4.5852 | 4.6268 |
| (0.188, 0, 0.083) | 1.7564 | 1.8194 | 1.8457 | 4.3871 | 4.5851 | 4.6268 |
| (0.25, 0.167, 0.167) | 1.7670 | 1.8081 | 1.8260 | 4.4806 | 4.5879 | 4.7095 |
| (0.25, 0, 0) | 1.7527 | 1.7983 | 1.8240 | 4.4951 | 4.5871 | 4.6755 |
| (0.25, 0.333, 0.333) | 1.7759 | 1.8176 | 1.8232 | 4.5201 | 4.5962 | 4.9135 |
| (0.25, 0, 0.167) | 1.7551 | 1.8044 | 1.8199 | 4.5013 | 4.5827 | 4.7172 |
| (0.25, 0.167, 0) | 1.7552 | 1.8045 | 1.8198 | 4.5013 | 4.5827 | 4.7174 |
| (0.25, 0.167, 0.333) | 1.7674 | 1.8131 | 1.8197 | 4.5148 | 4.5884 | 4.8388 |
| (0.25, 0.333, 0.5) | 1.7713 | 1.8145 | 1.8195 | 4.5388 | 4.5977 | 5.1046 |
| (0.25, −0.167, −0.167) | 1.7488 | 1.7993 | 1.8195 | 4.5390 | 4.5948 | 4.8525 |
| (0.25, 0.333, 0.167) | 1.7674 | 1.8136 | 1.8194 | 4.5148 | 4.5884 | 4.8390 |
| (0.25, 0.5, 0.333) | 1.7712 | 1.8147 | 1.8194 | 4.5388 | 4.5977 | 5.1049 |
| (0.25, 0.5, 0.5) | 1.7740 | 1.8176 | 1.8189 | 4.5426 | 4.6038 | 5.1973 |
| (0.25, −0.333, 0.333) | 1.7570 | 1.8023 | 1.8177 | 4.5511 | 4.5936 | 5.2748 |
| (0.5, 0.5, 0.5) | 1.7435 | 1.7792 | 1.8176 | 4.5948 | 4.6124 | 5.2920 |
| (0.25, 0.333, −0.333) | 1.7570 | 1.8024 | 1.8175 | 4.5511 | 4.5935 | 5.2745 |
| (0.25, 0.167, 0.5) | 1.7581 | 1.8051 | 1.8168 | 4.5437 | 4.5880 | 5.0894 |
| (0.25, 0, −0.167) | 1.7448 | 1.8000 | 1.8166 | 4.5332 | 4.5875 | 4.7852 |
| (0.25, 0.5, 0.167) | 1.7581 | 1.8055 | 1.8166 | 4.5437 | 4.5881 | 5.0898 |
| (0.25, −0.333, 0.5) | 1.7641 | 1.8101 | 1.8165 | 4.5491 | 4.6015 | 5.2729 |
| (0.25, −0.167, 0) | 1.7448 | 1.8001 | 1.8165 | 4.5332 | 4.5876 | 4.7848 |
| (0.25, −0.333, −0.333) | 1.7613 | 1.8098 | 1.8162 | 4.5478 | 4.6031 | 5.1660 |
| (0.25, 0.5, −0.333) | 1.7642 | 1.8105 | 1.8161 | 4.5491 | 4.6016 | 5.2725 |
| (0.375, 0.333, 0.333) | 1.7535 | 1.7871 | 1.8156 | 4.5858 | 4.5921 | 5.0555 |
| (0.25, −0.167, 0.333) | 1.7453 | 1.7984 | 1.8145 | 4.5522 | 4.5856 | 5.0963 |
| (0.25, 0.333, −0.167) | 1.7454 | 1.7989 | 1.8142 | 4.5522 | 4.5856 | 5.0968 |
| (0.25, 0, 0.333) | 1.7517 | 1.8049 | 1.8140 | 4.5363 | 4.5814 | 4.9025 |
| (0.25, −0.167, 0.5) | 1.7488 | 1.8002 | 1.8140 | 4.5536 | 4.5927 | 5.2556 |
| (0.25, 0, 0.5) | 1.7454 | 1.7981 | 1.8139 | 4.5523 | 4.5849 | 5.1650 |
| (0.25, 0.5, 0) | 1.7455 | 1.7986 | 1.8136 | 4.5523 | 4.5849 | 5.1652 |
| (0.25, −0.167, −0.333) | 1.7503 | 1.8045 | 1.8136 | 4.5485 | 4.5966 | 5.0541 |
| (0.25, 0.167, −0.333) | 1.7452 | 1.7996 | 1.8135 | 4.5528 | 4.5862 | 5.1451 |
| (0.25, 0.5, −0.167) | 1.7489 | 1.8007 | 1.8135 | 4.5536 | 4.5928 | 5.2551 |
| (0.25, −0.333, 0.167) | 1.7452 | 1.7996 | 1.8135 | 4.5528 | 4.5863 | 5.1446 |
| (0.25, 0.333, 0) | 1.7517 | 1.8057 | 1.8134 | 4.5363 | 4.5814 | 4.9029 |
| (0.25, −0.333, −0.167) | 1.7503 | 1.8050 | 1.8131 | 4.5485 | 4.5967 | 5.0537 |
| (0.5, 0.333, 0.333) | 1.7420 | 1.7716 | 1.8127 | 4.5922 | 4.6076 | 5.2303 |
| (0.5, 0.333, 0.5) | 1.7340 | 1.7772 | 1.8122 | 4.5929 | 4.6130 | 5.3112 |
| (0.5, 0.5, 0.333) | 1.7341 | 1.7772 | 1.8122 | 4.5929 | 4.6129 | 5.3114 |
| (0.375, 0.167, 0.167) | 1.7455 | 1.7735 | 1.8108 | 4.5783 | 4.5860 | 4.9219 |
| (0.375, 0.5, 0.5) | 1.7591 | 1.7905 | 1.8101 | 4.5910 | 4.5975 | 5.2570 |
| (0.375, 0.333, 0.167) | 1.7427 | 1.7815 | 1.8095 | 4.5831 | 4.5905 | 5.0218 |
| (0.25, −0.167, 0.167) | 1.7427 | 1.8050 | 1.8094 | 4.5426 | 4.5821 | 4.8761 |
| (0.375, 0.167, 0.333) | 1.7427 | 1.7814 | 1.8094 | 4.5831 | 4.5905 | 5.0214 |
| (0.25, 0, −0.333) | 1.7410 | 1.8023 | 1.8093 | 4.5514 | 4.5876 | 5.0403 |
| (0.375, 0.333, 0.5) | 1.7489 | 1.7904 | 1.8093 | 4.5893 | 4.5960 | 5.2021 |
| (0.375, 0.5, 0.333) | 1.7490 | 1.7904 | 1.8093 | 4.5892 | 4.5961 | 5.2025 |
| (0.25, 0.167, −0.167) | 1.7427 | 1.8058 | 1.8087 | 4.5426 | 4.5820 | 4.8766 |
| (0.25, −0.333, 0) | 1.7410 | 1.8031 | 1.8086 | 4.5514 | 4.5877 | 5.0397 |
| (0.5, 0.333, 0.167) | 1.7306 | 1.7654 | 1.8052 | 4.5882 | 4.6066 | 5.2235 |
| (0.5, 0.167, 0.333) | 1.7304 | 1.7654 | 1.8051 | 4.5881 | 4.6067 | 5.2232 |
| (0.5, 0.167, 0.167) | 1.7360 | 1.7561 | 1.8038 | 4.5871 | 4.5968 | 5.1516 |
| (0.5, 0.333, −0.333) | 1.7155 | 1.7768 | 1.8033 | 4.5919 | 4.6146 | 5.4155 |
| (0.375, 0, 0.167) | 1.7351 | 1.7698 | 1.8024 | 4.5787 | 4.5872 | 4.9636 |
| (0.375, 0.167, 0) | 1.7352 | 1.7699 | 1.8024 | 4.5788 | 4.5871 | 4.9640 |
| (0.5, 0.167, 0.5) | 1.7140 | 1.7715 | 1.8021 | 4.5891 | 4.6144 | 5.3584 |
| (0.5, 0.5, 0.167) | 1.7141 | 1.7717 | 1.8020 | 4.5893 | 4.6142 | 5.3589 |
| (0.375, 0, 0) | 1.7403 | 1.7630 | 1.8016 | 4.5768 | 4.5853 | 4.9469 |
| (0.375, −0.333, 0.5) | 1.7521 | 1.7870 | 1.8008 | 4.5899 | 4.5996 | 5.3411 |
| (0.375, 0.5, −0.333) | 1.7522 | 1.7871 | 1.8007 | 4.5900 | 4.5994 | 5.3408 |
| (0.375, 0.167, 0.5) | 1.7308 | 1.7854 | 1.8001 | 4.5876 | 4.5956 | 5.2260 |
| (0.375, 0.5, 0.167) | 1.7308 | 1.7857 | 1.8000 | 4.5876 | 4.5956 | 5.2267 |
| (0.5, 0, 0) | 1.7310 | 1.7482 | 1.8000 | 4.5845 | 4.5908 | 5.1249 |

BoltzTraP2 returned 1.8957 eV for the valence band's top and 4.1820 eV for the conduction band's bottom. Their difference is a gap of 2.286 eV, against 2.195 eV in the run that relaxed the cell, which had rVV10 and other settings. A semilocal gap is too narrow, and a hybrid functional widens it by mixing in exact exchange. In separate runs in our DFT code, the dielectric-dependent hybrid of r²SCAN made this state's gap 2.895 eV wider than r²SCAN did, so for transport the two sides were moved that much further apart. That matters only for carriers that heat excites across it, and leaves the masses as they are.

A series can swing between its points, so 28 further k-points beside the edges were calculated and kept out of the fit:

| k | V1 calculated | V1 fitted | C1 calculated | C1 fitted |
| --- | --- | --- | --- | --- |
| (0.005, 0.012, −0.005) | 1.8957 | 1.8956 | 4.1829 | 4.1829 |
| (−0.014, 0.009, 0.026) | 1.8954 | 1.8953 | 4.1865 | 4.1865 |
| (0.035, −0.032, 0.016) | 1.8932 | 1.8932 | 4.1974 | 4.1975 |
| (−0.028, −0.059, 0.068) | 1.8920 | 1.8921 | 4.2269 | 4.2268 |
| (0.005, 0.012, 0.162) | 1.8925 | 1.8925 | 4.2684 | 4.2684 |
| (−0.014, 0.009, 0.193) | 1.8908 | 1.8908 | 4.3085 | 4.3086 |
| (0.035, −0.032, 0.183) | 1.8876 | 1.8875 | 4.3089 | 4.3090 |
| (−0.028, −0.059, 0.235) | 1.8849 | 1.8849 | 4.3902 | 4.3892 |
| (0.005, 0.178, −0.005) | 1.8911 | 1.8911 | 4.2913 | 4.2914 |
| (−0.014, 0.175, 0.026) | 1.8922 | 1.8922 | 4.2856 | 4.2856 |
| (0.035, 0.135, 0.016) | 1.8913 | 1.8913 | 4.2425 | 4.2424 |
| (−0.028, 0.108, 0.068) | 1.8941 | 1.8941 | 4.2374 | 4.2375 |
| (0.005, 0.178, 0.162) | 1.8952 | 1.8952 | 4.3091 | 4.3090 |
| (−0.014, 0.175, 0.193) | 1.8950 | 1.8949 | 4.3367 | 4.3366 |
| (0.035, 0.135, 0.183) | 1.8927 | 1.8927 | 4.2920 | 4.2919 |
| (−0.028, 0.108, 0.235) | 1.8919 | 1.8918 | 4.3562 | 4.3560 |
| (0.005, 0.345, 0.329) | 1.8947 | 1.8948 | 4.4579 | 4.4580 |
| (−0.014, 0.342, 0.359) | 1.8945 | 1.8946 | 4.4667 | 4.4671 |
| (0.035, 0.301, 0.349) | 1.8922 | 1.8923 | 4.4493 | 4.4492 |
| (−0.028, 0.274, 0.401) | 1.8914 | 1.8915 | 4.4711 | 4.4720 |
| (0.005, −0.488, 0.495) | 1.8946 | 1.8946 | 4.4841 | 4.4841 |
| (−0.014, −0.491, −0.474) | 1.8942 | 1.8943 | 4.4838 | 4.4839 |
| (0.035, 0.468, −0.484) | 1.8921 | 1.8923 | 4.4853 | 4.4854 |
| (−0.028, 0.441, −0.432) | 1.8911 | 1.8911 | 4.4869 | 4.4865 |
| (0.13, 0.012, −0.005) | 1.8691 | 1.8691 | 4.2893 | 4.2894 |
| (0.111, 0.009, 0.026) | 1.8758 | 1.8758 | 4.2575 | 4.2575 |
| (0.16, −0.032, 0.016) | 1.8573 | 1.8574 | 4.3484 | 4.3482 |
| (0.097, −0.059, 0.068) | 1.8778 | 1.8778 | 4.2782 | 4.2784 |

Over all the bands, weighted by how near each level is to its edge, the root mean square miss is 0.1 meV. The series doesn't overshoot the calculated edges.

#### Valleys and band edges

A valley is a minimum of a band's distance from the gap. Minima with a barrier of under 15 meV between them count as one valley, which is placed at a point of symmetry if it holds one, and its depth is that of its lowest point. These lie within 0.3 eV of their edge. Copies are those that symmetry makes, less any that are joined in that way, and more copies or bands hold more carriers at the same energy.

| Carriers | k | Depth (eV) | Copies | Bands |
| --- | --- | --- | --- | --- |
| holes | (0, 0, 0) | 0.000 | 1 | 1 |
| holes | (0, 0.5, 0.5) | 0.036 | 1 | 1 |
| holes | (0.25, 0.396, 0.396) | 0.119 | 2 | 1 |
| holes | (0, 0.5, 0) | 0.256 | 1 | 1 |
| electrons | (0, 0, 0) | 0.000 | 1 | 1 |

The highest valence band is 0.11 eV wide among the calculated points, and the lowest conduction band 0.41 eV.

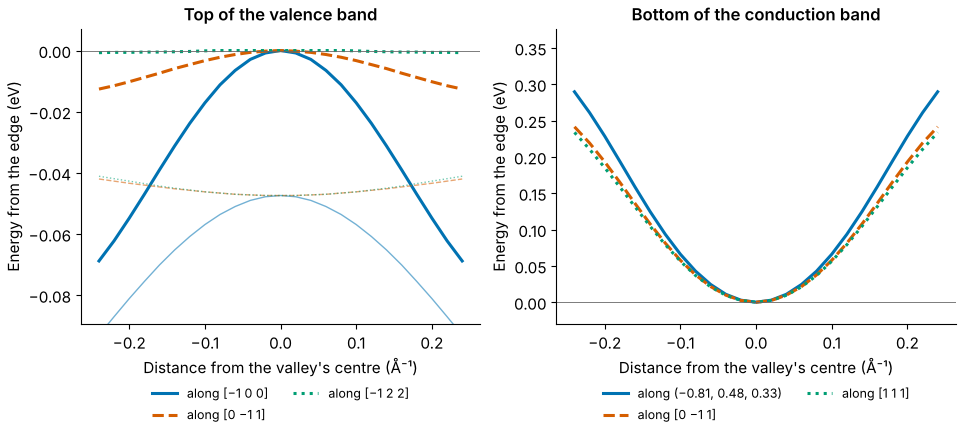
The interpolated bands of ordering S29 of Na15TaVSbO15 (S4) near each edge, in r²SCAN, along the three principal axes of that side's conductivity. Thick lines are the band at the edge, and thin ones any of the next three that come into view. The two panels have their own scales.

The band at the holes' edge, in eV from that edge, through k = (0, 0, 0):

| Distance (Å⁻¹) | Along [−1 0 0] | Along [0 −1 1] | Along [−1 2 2] |
| --- | --- | --- | --- |
| −0.24 | −0.0688 | −0.0126 | −0.0007 |
| −0.22 | −0.0622 | −0.0115 | −0.0006 |
| −0.20 | −0.0548 | −0.0102 | −0.0006 |
| −0.18 | −0.0470 | −0.0088 | −0.0005 |
| −0.16 | −0.0390 | −0.0074 | −0.0005 |
| −0.14 | −0.0312 | −0.0059 | −0.0004 |
| −0.12 | −0.0238 | −0.0046 | −0.0003 |
| −0.10 | −0.0171 | −0.0033 | −0.0001 |
| −0.08 | −0.0112 | −0.0022 | 0.0000 |
| −0.06 | −0.0065 | −0.0013 | 0.0000 |
| −0.04 | −0.0029 | −0.0006 | 0.0000 |
| −0.02 | −0.0008 | −0.0002 | 0.0000 |
| 0.00 | 0.0000 | 0.0000 | 0.0000 |
| 0.02 | −0.0008 | −0.0002 | 0.0000 |
| 0.04 | −0.0029 | −0.0006 | 0.0000 |
| 0.06 | −0.0065 | −0.0013 | 0.0000 |
| 0.08 | −0.0112 | −0.0022 | 0.0000 |
| 0.10 | −0.0171 | −0.0033 | −0.0001 |
| 0.12 | −0.0238 | −0.0046 | −0.0003 |
| 0.14 | −0.0312 | −0.0059 | −0.0004 |
| 0.16 | −0.0390 | −0.0074 | −0.0005 |
| 0.18 | −0.0470 | −0.0088 | −0.0005 |
| 0.20 | −0.0548 | −0.0102 | −0.0006 |
| 0.22 | −0.0622 | −0.0115 | −0.0006 |
| 0.24 | −0.0688 | −0.0126 | −0.0007 |

Its rise is its mean move away from the gap at ±0.04 Å⁻¹, and a parabola has m/mₑ = 3.81 eV Å² × k² over that rise. These masses are the fitted series' at this one point, and the next section's average over all the warm carriers.

| Along | Rise (meV) | Mass (mₑ) |
| --- | --- | --- |
| [−1 0 0] | 2.90 | 2.1 |
| [0 −1 1] | 0.60 | 10 |
| [−1 2 2] | 0.00 | flat |

The band at the electrons' edge, in eV from that edge, through k = (0, 0, 0):

| Distance (Å⁻¹) | Along (−0.81, 0.48, 0.33) | Along [0 −1 1] | Along [1 1 1] |
| --- | --- | --- | --- |
| −0.24 | 0.2896 | 0.2414 | 0.2337 |
| −0.22 | 0.2608 | 0.2190 | 0.2104 |
| −0.20 | 0.2285 | 0.1931 | 0.1851 |
| −0.18 | 0.1938 | 0.1650 | 0.1585 |
| −0.16 | 0.1586 | 0.1359 | 0.1313 |
| −0.14 | 0.1247 | 0.1077 | 0.1045 |
| −0.12 | 0.0935 | 0.0813 | 0.0792 |
| −0.10 | 0.0660 | 0.0577 | 0.0564 |
| −0.08 | 0.0428 | 0.0376 | 0.0368 |
| −0.06 | 0.0244 | 0.0215 | 0.0211 |
| −0.04 | 0.0109 | 0.0097 | 0.0095 |
| −0.02 | 0.0028 | 0.0024 | 0.0024 |
| 0.00 | 0.0000 | 0.0000 | 0.0000 |
| 0.02 | 0.0028 | 0.0024 | 0.0024 |
| 0.04 | 0.0109 | 0.0097 | 0.0095 |
| 0.06 | 0.0244 | 0.0215 | 0.0211 |
| 0.08 | 0.0428 | 0.0376 | 0.0368 |
| 0.10 | 0.0660 | 0.0577 | 0.0564 |
| 0.12 | 0.0935 | 0.0813 | 0.0792 |
| 0.14 | 0.1247 | 0.1077 | 0.1045 |
| 0.16 | 0.1586 | 0.1359 | 0.1313 |
| 0.18 | 0.1938 | 0.1650 | 0.1585 |
| 0.20 | 0.2285 | 0.1931 | 0.1851 |
| 0.22 | 0.2608 | 0.2190 | 0.2104 |
| 0.24 | 0.2896 | 0.2414 | 0.2337 |

Its rises and masses are found in the same way.

| Along | Rise (meV) | Mass (mₑ) |
| --- | --- | --- |
| (−0.81, 0.48, 0.33) | 10.90 | 0.56 |
| [0 −1 1] | 9.70 | 0.63 |
| [1 1 1] | 9.50 | 0.64 |

#### Effective masses

The mass that counts for conduction averages over every valley and band that the carriers occupy. With one time τ between collisions, σ = ne²τ/m, so the calculated σ/τ and n give the tensor 1/m without any knowledge of τ.

For holes at 300 K, BoltzTraP2 returned these densities and conductivities, with σ/τ in 10¹⁶ S/(m s):

| Fermi level into the band (eV) | Holes per cm³ | xx | xy | xz | yy | yz | zz |
| --- | --- | --- | --- | --- | --- | --- | --- |
| −0.300 | 1.07×10¹⁶ | 0.0082 | −0.0001 | −0.0001 | 0.0001 | −0.0001 | 0.0002 |
| −0.280 | 2.32×10¹⁶ | 0.0178 | −0.0001 | −0.0002 | 0.0003 | −0.0003 | 0.0005 |
| −0.260 | 5.02×10¹⁶ | 0.0385 | −0.0002 | −0.0005 | 0.0006 | −0.0006 | 0.0011 |
| −0.240 | 1.09×10¹⁷ | 0.0834 | −0.0005 | −0.0011 | 0.0014 | −0.0013 | 0.0025 |
| −0.220 | 2.36×10¹⁷ | 0.1808 | −0.0012 | −0.0024 | 0.0030 | −0.0029 | 0.0054 |
| −0.200 | 5.11×10¹⁷ | 0.3918 | −0.0025 | −0.0051 | 0.0066 | −0.0063 | 0.0116 |
| −0.180 | 1.11×10¹⁸ | 0.8491 | −0.0054 | −0.0111 | 0.0143 | −0.0137 | 0.0251 |
| −0.160 | 2.40×10¹⁸ | 1.8392 | −0.0118 | −0.0241 | 0.0310 | −0.0297 | 0.0544 |
| −0.140 | 5.20×10¹⁸ | 3.9812 | −0.0255 | −0.0521 | 0.0671 | −0.0642 | 0.1177 |
| −0.120 | 1.13×10¹⁹ | 8.6034 | −0.0552 | −0.1126 | 0.1448 | −0.1384 | 0.2541 |
| −0.100 | 2.43×10¹⁹ | 18.5265 | −0.1189 | −0.2425 | 0.3115 | −0.2967 | 0.5458 |
| −0.080 | 5.21×10¹⁹ | 39.5965 | −0.2544 | −0.5187 | 0.6641 | −0.6283 | 1.1601 |

Between those rows, the 1.0×10¹⁷ holes per cm³ of a net doping of 10¹⁷ have this σ/τ, in the same unit:

```
    0.076615    -0.000491    -0.001002
   -0.000491     0.001291    -0.001237
   -0.001002    -0.001237     0.002268
```

Dividing by ne²/mₑ = 0.2818, also in that unit, gives 1/m in 1/mₑ:

```
    0.27188    -0.00174    -0.00356
   -0.00174     0.00458    -0.00439
   -0.00356    -0.00439     0.00805
```

Its principal masses are 3.7 along [1 0 0], over 30 along [0 −1 1] and over 30 along [−1 2 2]. The conductivity mass of grains side by side is their harmonic mean, 10.5 mₑ. The Fermi level lies 0.242 eV from the edge, inside the gap, where one parabolic band of free electrons would hold 2.14×10¹⁵ per cm³. The density-of-states mass is therefore (1.00×10¹⁷/2.14×10¹⁵)^(2/3) = 13.0 mₑ.

With four different tenths of the k-points left out of the fit, though never the two at the edges, the conductivity mass is 10.56, 10.57, 10.53 and 10.55. Its largest change, 0.021 mₑ, is taken as the error from the sampling.

For electrons at 300 K, BoltzTraP2 returned these densities and conductivities, with σ/τ in 10¹⁶ S/(m s):

| Fermi level into the band (eV) | Electrons per cm³ | xx | xy | xz | yy | yz | zz |
| --- | --- | --- | --- | --- | --- | --- | --- |
| −0.180 | 1.22×10¹⁶ | 0.0531 | −0.0038 | −0.0026 | 0.0495 | 0.0008 | 0.0489 |
| −0.160 | 2.64×10¹⁶ | 0.1151 | −0.0083 | −0.0057 | 0.1072 | 0.0018 | 0.1059 |
| −0.140 | 5.72×10¹⁶ | 0.2494 | −0.0180 | −0.0123 | 0.2321 | 0.0039 | 0.2294 |
| −0.120 | 1.24×10¹⁷ | 0.5396 | −0.0389 | −0.0266 | 0.5023 | 0.0084 | 0.4962 |
| −0.100 | 2.67×10¹⁷ | 1.1652 | −0.0840 | −0.0574 | 1.0843 | 0.0181 | 1.0713 |
| −0.080 | 5.75×10¹⁷ | 2.5044 | −0.1808 | −0.1236 | 2.3302 | 0.0389 | 2.3023 |
| −0.060 | 1.22×10¹⁸ | 5.3328 | −0.3857 | −0.2637 | 4.9595 | 0.0825 | 4.9004 |
| −0.040 | 2.56×10¹⁸ | 11.1449 | −0.8089 | −0.5534 | 10.3550 | 0.1709 | 10.2328 |
| −0.020 | 5.20×10¹⁸ | 22.5000 | −1.6448 | −1.1261 | 20.8667 | 0.3386 | 20.6253 |
| 0.000 | 9.98×10¹⁸ | 42.9472 | −3.1791 | −2.1792 | 39.6941 | 0.6228 | 39.2522 |
| +0.020 | 1.78×10¹⁹ | 75.9743 | −5.7372 | −3.9387 | 69.8160 | 1.0292 | 69.0924 |
| +0.040 | 2.94×10¹⁹ | 123.4860 | −9.5909 | −6.5936 | 112.4680 | 1.4841 | 111.4440 |
| +0.060 | 4.51×10¹⁹ | 185.3170 | −14.9037 | −10.2552 | 166.6290 | 1.8099 | 165.4250 |
| +0.080 | 6.50×10¹⁹ | 259.9820 | −21.7267 | −14.9578 | 229.7050 | 1.7537 | 228.6420 |
| +0.100 | 8.93×10¹⁹ | 345.5680 | −30.0088 | −20.6775 | 298.3640 | 1.0485 | 297.9790 |

Between those rows, the 1.0×10¹⁷ electrons per cm³ of a net doping of 10¹⁷ have this σ/τ, in the same unit:

```
    0.4361    -0.0314    -0.0215
   -0.0314     0.4059     0.0068
   -0.0215     0.0068     0.4010
```

Dividing by ne²/mₑ = 0.2818, also in that unit, gives 1/m in 1/mₑ:

```
    1.547    -0.112    -0.076
   -0.112     1.440     0.024
   -0.076     0.024     1.423
```

Its principal masses are 0.61 along (0.81, −0.48, −0.33), 0.71 along [0 −1 1] and 0.74 along [1 1 1]. The conductivity mass of grains side by side is their harmonic mean, 0.680 mₑ. The Fermi level lies 0.126 eV from the edge, inside the gap, where one parabolic band of free electrons would hold 1.95×10¹⁷ per cm³. The density-of-states mass is therefore (1.00×10¹⁷/1.95×10¹⁷)^(2/3) = 0.641 mₑ.

With four different tenths of the k-points left out of the fit, though never the two at the edges, the conductivity mass is 0.6799, 0.6804, 0.6800 and 0.6800. Its largest change, 2.2×10⁻⁴ mₑ, is taken as the error from the sampling. BoltzTraP2's four fits and sums, for both carriers, took 17 s on 4 CPUs (AMD EPYC).

Hotter carriers reach further from the edge, where a band is no longer a parabola and other valleys begin:

| Carriers | T (K) | Lightest | Middle | Heaviest | Conductivity mass | Density-of-states mass |
| --- | --- | --- | --- | --- | --- | --- |
| holes | 300 | 3.68 | over 30 | over 30 | 10.5 | 13.0 |
| holes | 600 | 7.34 | over 30 | over 30 | 20.8 | 11.8 |
| holes | 900 | 11.7 | over 30 | over 30 | over 30 | 10.6 |
| electrons | 300 | 0.608 | 0.711 | 0.735 | 0.680 | 0.641 |
| electrons | 600 | 0.822 | 1.03 | 1.09 | 0.967 | 0.764 |
| electrons | 900 | 1.50 | 2.08 | 2.21 | 1.87 | 1.08 |

#### The undoped crystal

A band holds carriers as N = 2(m kT/2πħ²)^(3/2) levels at its edge would, with m the density-of-states mass above. Heat then excites nᵢ = √(N_c N_v) exp(−E_g/2kT) of each kind. The gap is 2.286 + 2.895 = 5.181 eV, with the correction from the dielectric-dependent hybrid of r²SCAN, and is kept at its value for atoms at rest. Hybrids differ in how much exact exchange they mix in, and so in the gap. In the calculation of this polymorph's optics, HSE06 widens it by 3.329 − 2.195 = 1.134 eV. That would multiply nᵢ at 300 K by exp((2.895 − 1.134) eV/2kT), which is about 6.2×10¹⁴, and shows how uncertain nᵢ is.

| T (K) | N_c (per cm³) | N_v (per cm³) | E_g/2kT | nᵢ (per cm³) | Fermi level above the valence top (eV) |
| --- | --- | --- | --- | --- | --- |
| 300 | 1.29×10¹⁹ | 1.17×10²¹ | 100.21 | 3.70×10⁻²⁴ | 2.649 |
| 600 | 4.74×10¹⁹ | 2.89×10²¹ | 50.11 | 0.0642 | 2.697 |
| 900 | 1.46×10²⁰ | 4.52×10²¹ | 33.40 | 2.53×10⁶ | 2.724 |

#### The Hall effect

With one kind of carrier alone, a Hall measurement gives n/r in place of the carriers' density n. With one time between collisions, the factor r is 1 for a single parabolic band, and departs from it where bands are warped or where light and heavy carriers conduct together. The sums were taken on a mesh of 77×63×63. For each carrier, S is the sum of v²(−∂f/∂E) along an axis, in 1/mₑ, and A is that of the slopes times the band's curvature in the plane of two axes, in 1/mₑ². For a field along axis 3, r₃ = A₁₂/(S₁S₂), and likewise for the others. None is given where the carriers would have to move along an axis with a mass over 3, since they would hop. A time that changes with energy would raise r. The fit and these sums took 19 s on 16 CPUs (AMD EPYC).

For electrons, axes 1, 2 and 3 lie along (−0.81, 0.48, 0.33), [0 −1 1] and [1 1 1].

| T (K) | Per cm³ | S₁ | S₂ | S₃ | A₂₃ | A₁₃ | A₁₂ | r₁ | r₂ | r₃ |
| --- | --- | --- | --- | --- | --- | --- | --- | --- | --- | --- |
| 300 | 10¹⁷ | 1.645 | 1.406 | 1.360 | 1.936 | 2.258 | 2.333 | 1.01 | 1.01 | 1.01 |
| 300 | 10¹⁹ | 1.623 | 1.380 | 1.331 | 1.864 | 2.184 | 2.262 | 1.01 | 1.01 | 1.01 |
| 300 | 10²⁰ | 1.423 | 1.154 | 1.087 | 1.307 | 1.595 | 1.694 | 1.04 | 1.03 | 1.03 |
| 600 | 10¹⁷ | 1.206 | 0.9676 | 0.9298 | 1.152 | 1.386 | 1.456 | 1.28 | 1.24 | 1.25 |
| 600 | 10¹⁹ | 1.182 | 0.9431 | 0.9058 | 1.109 | 1.338 | 1.407 | 1.30 | 1.25 | 1.26 |
| 600 | 10²⁰ | 0.9859 | 0.7518 | 0.7223 | 0.7966 | 0.9840 | 1.047 | 1.47 | 1.39 | 1.41 |
| 900 | 10¹⁷ | 0.6472 | 0.4807 | 0.4726 | 0.5121 | 0.6280 | 0.6652 | 2.25 | 2.08 | 2.14 |
| 900 | 10¹⁹ | 0.6374 | 0.4718 | 0.4642 | 0.4996 | 0.6134 | 0.6501 | 2.28 | 2.10 | 2.16 |
| 900 | 10²⁰ | 0.5604 | 0.4033 | 0.3999 | 0.4063 | 0.5038 | 0.5361 | 2.52 | 2.29 | 2.37 |

### Ordering S4

#### The bands

The cell, in Å, is the one relaxed in r²SCAN+rVV10, with 33 atoms. Tensors below are in its Cartesian frame, directions in square brackets are the nearest short multiples of its vectors, within 8°, and k-points are fractions of its reciprocal vectors.

```
    6.4247     0.0029     0.0035
   -1.5897     8.5819     0.0159
   -1.3967    -3.3911     8.0516
```

The density was found in r²SCAN without spin–orbit coupling, in VASP, with plane waves to 500 eV on a 4×4×3 mesh. rVV10, which serves the forces, is left out.

VASP printed these iterations, with the energy, its change and the residuals:

```
       N       E                     dE             d eps       ncg     rms          rms(c)
DAV:   1    -0.302896440207E+03   -0.30290E+03   -0.54863E+00  8950   0.158E+01    0.333E+01
DAV:   2    -0.302877424101E+03    0.19016E-01   -0.53692E-01 13800   0.611E+00    0.244E+01
DAV:   3    -0.302882211083E+03   -0.47870E-02   -0.21129E-01 13430   0.437E+00    0.893E+00
DAV:   4    -0.302865447706E+03    0.16763E-01   -0.85147E-02 13770   0.279E+00    0.945E-01
DAV:   5    -0.302864941369E+03    0.50634E-03   -0.52941E-03 10200   0.294E-01    0.180E-01
DAV:   6    -0.302865072573E+03   -0.13120E-03   -0.80877E-04 11550   0.271E-01    0.222E-01
DAV:   7    -0.302865104169E+03   -0.31596E-04   -0.63912E-05  7140   0.113E-01    0.131E-01
DAV:   8    -0.302865125763E+03   -0.21594E-04   -0.19399E-05  5340   0.766E-02    0.210E-02
DAV:   9    -0.302865166324E+03   -0.40561E-04   -0.14063E-05  4840   0.595E-02    0.972E-03
DAV:  10    -0.302865172603E+03   -0.62788E-05   -0.84297E-06  4600   0.501E-02
   1 F= -.30286517E+03 E0= -.30286517E+03  d E =-.368991E-19
```

Transport needs the bands' slopes within a few kT of each edge, which a uniform mesh smooths over where a valley is narrow. So the levels were found on an 8×6×6 mesh, and its spacing was then halved, up to three times, wherever a band bends sharply near an edge. That gave 191 distinct k-points, 148 of them on the uniform mesh. 16 valence and 3 conduction bands come within 1.2 eV of the edges, and BoltzTraP2 fitted each by a Fourier series that reaches 91 Å in real space. The density, the levels and the fit took 1077 s on 60 CPUs (Intel Xeon).

These are the levels in eV that VASP returned at the 160 k-points that come nearest to either edge, with the nearest first. V1 is the highest valence level and C1 the lowest conduction level.

| k | V3 | V2 | V1 | C1 | C2 | C3 |
| --- | --- | --- | --- | --- | --- | --- |
| (0, 0.5, 0) | 1.7262 | 1.8025 | 1.8224 | 4.0445 | 4.2911 | 4.8310 |
| (0, 0, 0) | 1.7153 | 1.8016 | 1.8154 | 3.9087 | 4.2885 | 4.4222 |
| (0, 0.333, 0.167) | 1.7271 | 1.8029 | 1.8217 | 4.0463 | 4.2881 | 4.7813 |
| (0, 0.5, 0.167) | 1.7186 | 1.8021 | 1.8209 | 4.0493 | 4.2939 | 4.8320 |
| (0, 0.167, 0.333) | 1.7281 | 1.8046 | 1.8204 | 4.0504 | 4.2817 | 4.7623 |
| (0, 0.333, 0.333) | 1.7180 | 1.8025 | 1.8201 | 4.0639 | 4.2908 | 4.8829 |
| (0, 0, 0.5) | 1.7282 | 1.8057 | 1.8200 | 4.0528 | 4.2783 | 4.7884 |
| (0, 0.333, 0) | 1.7230 | 1.8025 | 1.8200 | 4.0220 | 4.2912 | 4.6670 |
| (0, 0.5, 0.333) | 1.7002 | 1.7999 | 1.8193 | 4.0611 | 4.3014 | 4.8544 |
| (0, 0.5, 0.5) | 1.6886 | 1.7984 | 1.8190 | 4.0680 | 4.3060 | 4.8788 |
| (0, 0.167, 0.5) | 1.7211 | 1.8041 | 1.8189 | 4.0556 | 4.2844 | 4.7953 |
| (0, 0.167, 0.167) | 1.7260 | 1.8043 | 1.8187 | 4.0078 | 4.2849 | 4.5809 |
| (0, 0.333, 0.5) | 1.7019 | 1.8005 | 1.8184 | 4.0633 | 4.2983 | 4.8375 |
| (0, 0, 0.333) | 1.7247 | 1.8052 | 1.8183 | 4.0275 | 4.2811 | 4.6414 |
| (0, 0.333, −0.333) | 1.6961 | 1.7989 | 1.8180 | 4.0405 | 4.3019 | 4.7009 |
| (0, 0.333, −0.167) | 1.7086 | 1.8006 | 1.8180 | 4.0162 | 4.2975 | 4.6321 |
| (0, 0.25, 0) | 1.7200 | 1.8026 | 1.8179 | 3.9925 | 4.2910 | 4.5584 |
| (0, 0.167, 0.083) | 1.7222 | 1.8036 | 1.8173 | 3.9784 | 4.2876 | 4.5158 |
| (0, 0, 0.25) | 1.7213 | 1.8043 | 1.8171 | 3.9954 | 4.2837 | 4.5441 |
| (0, 0.083, 0.167) | 1.7224 | 1.8043 | 1.8170 | 3.9792 | 4.2848 | 4.5112 |
| (0, 0.25, −0.25) | 1.7031 | 1.7997 | 1.8170 | 4.0055 | 4.2977 | 4.5789 |
| (0, 0.25, −0.083) | 1.7137 | 1.8014 | 1.8170 | 3.9832 | 4.2939 | 4.5374 |
| (0, 0.167, −0.333) | 1.7109 | 1.8019 | 1.8169 | 4.0197 | 4.2905 | 4.6128 |
| (0, 0.25, −0.167) | 1.7075 | 1.8003 | 1.8169 | 3.9881 | 4.2964 | 4.5439 |
| (0, 0.083, −0.25) | 1.7153 | 1.8026 | 1.8165 | 3.9854 | 4.2874 | 4.5248 |
| (0, 0.167, −0.25) | 1.7086 | 1.8008 | 1.8164 | 3.9893 | 4.2926 | 4.5358 |
| (0, 0.167, 0) | 1.7174 | 1.8024 | 1.8163 | 3.9549 | 4.2902 | 4.4795 |
| (0, 0, 0.167) | 1.7182 | 1.8032 | 1.8161 | 3.9557 | 4.2862 | 4.4737 |
| (0, 0.083, 0.083) | 1.7189 | 1.8031 | 1.8161 | 3.9438 | 4.2873 | 4.4590 |
| (0, 0.167, −0.167) | 1.7095 | 1.8005 | 1.8160 | 3.9615 | 4.2932 | 4.4888 |
| (0, 0.167, −0.083) | 1.7129 | 1.8012 | 1.8160 | 3.9481 | 4.2922 | 4.4708 |
| (0, 0.083, −0.167) | 1.7135 | 1.8016 | 1.8158 | 3.9486 | 4.2893 | 4.4664 |
| (0, 0, 0.083) | 1.7161 | 1.8021 | 1.8156 | 3.9220 | 4.2880 | 4.4345 |
| (0, 0.083, 0) | 1.7159 | 1.8019 | 1.8156 | 3.9219 | 4.2891 | 4.4357 |
| (0, 0.083, −0.083) | 1.7139 | 1.8013 | 1.8156 | 3.9237 | 4.2898 | 4.4381 |
| (0.062, −0.25, 0) | 1.7192 | 1.7990 | 1.8143 | 3.9970 | 4.2909 | 4.5514 |
| (0.062, −0.25, 0.25) | 1.7064 | 1.7949 | 1.8140 | 4.0140 | 4.2970 | 4.5956 |
| (0.062, −0.167, −0.083) | 1.7226 | 1.7997 | 1.8140 | 3.9839 | 4.2877 | 4.5060 |
| (0.062, −0.25, 0.083) | 1.7125 | 1.7970 | 1.8139 | 3.9886 | 4.2938 | 4.5382 |
| (0.062, −0.25, 0.167) | 1.7076 | 1.7954 | 1.8138 | 3.9952 | 4.2962 | 4.5525 |
| (0.062, −0.083, −0.167) | 1.7228 | 1.7996 | 1.8138 | 3.9869 | 4.2854 | 4.4980 |
| (0.062, 0, −0.25) | 1.7205 | 1.7989 | 1.8135 | 4.0056 | 4.2847 | 4.5279 |
| (0.062, −0.167, 0) | 1.7172 | 1.7976 | 1.8134 | 3.9617 | 4.2902 | 4.4778 |
| (0.062, −0.083, −0.083) | 1.7191 | 1.7978 | 1.8132 | 3.9529 | 4.2876 | 4.4541 |
| (0.062, −0.167, 0.083) | 1.7132 | 1.7961 | 1.8130 | 3.9576 | 4.2920 | 4.4769 |
| (0.062, 0, −0.167) | 1.7179 | 1.7972 | 1.8129 | 3.9675 | 4.2870 | 4.4655 |
| (0.062, −0.167, 0.167) | 1.7116 | 1.7956 | 1.8129 | 3.9736 | 4.2927 | 4.5031 |
| (0.062, −0.083, 0) | 1.7163 | 1.7964 | 1.8125 | 3.9345 | 4.2892 | 4.4388 |
| (0.062, −0.083, 0.25) | 1.7193 | 1.7982 | 1.8125 | 4.0018 | 4.2865 | 4.5534 |
| (0.062, 0, −0.083) | 1.7165 | 1.7960 | 1.8122 | 3.9375 | 4.2884 | 4.4342 |
| (0.062, 0.167, −0.25) | 1.7080 | 1.7943 | 1.8122 | 4.0066 | 4.2935 | 4.5308 |
| (0.062, 0.083, −0.167) | 1.7135 | 1.7953 | 1.8121 | 3.9659 | 4.2900 | 4.4633 |
| (0.062, −0.083, 0.083) | 1.7150 | 1.7960 | 1.8121 | 3.9400 | 4.2896 | 4.4489 |
| (0.062, −0.083, 0.167) | 1.7160 | 1.7966 | 1.8121 | 3.9665 | 4.2886 | 4.4860 |
| (0.062, 0.167, −0.167) | 1.7110 | 1.7943 | 1.8118 | 3.9830 | 4.2937 | 4.4915 |
| (0.062, 0, 0) | 1.7161 | 1.7959 | 1.8116 | 3.9287 | 4.2886 | 4.4296 |
| (0.062, 0, 0.167) | 1.7198 | 1.7980 | 1.8116 | 3.9778 | 4.2856 | 4.4989 |
| (0.062, 0.167, 0) | 1.7188 | 1.7966 | 1.8115 | 3.9813 | 4.2903 | 4.4986 |
| (0.062, 0.083, −0.083) | 1.7148 | 1.7952 | 1.8114 | 3.9456 | 4.2902 | 4.4427 |
| (0.062, 0.167, −0.083) | 1.7150 | 1.7953 | 1.8114 | 3.9733 | 4.2925 | 4.4814 |
| (0.062, 0, 0.083) | 1.7173 | 1.7967 | 1.8113 | 3.9449 | 4.2877 | 4.4502 |
| (0.062, 0.083, 0.083) | 1.7196 | 1.7975 | 1.8112 | 3.9697 | 4.2872 | 4.4806 |
| (0.062, 0.083, 0) | 1.7169 | 1.7961 | 1.8110 | 3.9475 | 4.2892 | 4.4482 |
| (0.125, −0.333, −0.333) | 1.7396 | 1.7880 | 1.8089 | 4.1000 | 4.2892 | 4.8842 |
| (0.125, −0.333, −0.167) | 1.7364 | 1.7902 | 1.8086 | 4.0825 | 4.2876 | 4.7630 |
| (0.125, −0.333, 0.5) | 1.7282 | 1.7823 | 1.8085 | 4.0980 | 4.2955 | 4.8844 |
| (0.125, −0.167, −0.333) | 1.7379 | 1.7896 | 1.8084 | 4.0873 | 4.2821 | 4.7381 |
| (0.125, 0.5, 0.5) | 1.7073 | 1.7776 | 1.8077 | 4.1037 | 4.3049 | 4.9021 |
| (0.125, −0.333, 0.333) | 1.7109 | 1.7788 | 1.8076 | 4.0762 | 4.3004 | 4.7502 |
| (0.125, −0.167, −0.167) | 1.7291 | 1.7864 | 1.8076 | 4.0468 | 4.2856 | 4.5644 |
| (0.125, 0.5, −0.333) | 1.7266 | 1.7816 | 1.8075 | 4.1021 | 4.2992 | 4.8807 |
| (0.125, −0.333, 0) | 1.7216 | 1.7865 | 1.8072 | 4.0561 | 4.2913 | 4.6626 |
| (0.125, 0.5, −0.167) | 1.7344 | 1.7871 | 1.8071 | 4.0922 | 4.2929 | 4.8598 |
| (0.125, −0.167, 0.5) | 1.7372 | 1.7879 | 1.8071 | 4.0925 | 4.2833 | 4.8393 |
| (0.125, 0.5, 0) | 1.7256 | 1.7877 | 1.8070 | 4.0827 | 4.2914 | 4.8484 |
| (0.125, 0.5, 0.333) | 1.6955 | 1.7790 | 1.8070 | 4.0934 | 4.3029 | 4.8757 |
| (0.125, −0.333, 0.167) | 1.7075 | 1.7809 | 1.8067 | 4.0515 | 4.2978 | 4.6544 |
| (0.125, 0.5, 0.167) | 1.7067 | 1.7838 | 1.8066 | 4.0822 | 4.2956 | 4.8457 |
| (0.125, 0, −0.333) | 1.7239 | 1.7845 | 1.8055 | 4.0707 | 4.2834 | 4.6171 |
| (0.125, −0.167, 0) | 1.7182 | 1.7817 | 1.8055 | 4.0022 | 4.2904 | 4.4921 |
| (0.125, −0.167, 0.333) | 1.7264 | 1.7830 | 1.8052 | 4.0653 | 4.2884 | 4.6882 |
| (0.125, 0.333, 0.167) | 1.7150 | 1.7849 | 1.8048 | 4.0874 | 4.2898 | 4.8483 |
| (0.125, 0.333, 0.5) | 1.6961 | 1.7782 | 1.8048 | 4.1024 | 4.3007 | 4.8377 |
| (0.125, 0, 0.5) | 1.7288 | 1.7879 | 1.8047 | 4.0917 | 4.2795 | 4.7988 |
| (0.125, 0.333, 0.333) | 1.6998 | 1.7822 | 1.8046 | 4.0992 | 4.2938 | 4.9095 |
| (0.125, 0.333, −0.333) | 1.7095 | 1.7774 | 1.8045 | 4.0904 | 4.3020 | 4.7212 |
| (0.125, −0.167, 0.167) | 1.7160 | 1.7799 | 1.8043 | 4.0168 | 4.2922 | 4.5340 |
| (0.125, 0, −0.167) | 1.7190 | 1.7801 | 1.8041 | 4.0125 | 4.2878 | 4.4741 |
| (0.125, 0.333, 0) | 1.7255 | 1.7852 | 1.8038 | 4.0760 | 4.2919 | 4.7383 |
| (0.125, 0.333, −0.167) | 1.7236 | 1.7815 | 1.8034 | 4.0755 | 4.2971 | 4.6813 |
| (0.125, 0.167, 0.5) | 1.7097 | 1.7830 | 1.8033 | 4.0959 | 4.2874 | 4.7859 |
| (0.125, 0.167, 0.333) | 1.7171 | 1.7854 | 1.8030 | 4.0916 | 4.2833 | 4.8289 |
| (0.125, 0.167, −0.333) | 1.7085 | 1.7786 | 1.8030 | 4.0715 | 4.2931 | 4.6075 |
| (0.125, 0, 0.333) | 1.7285 | 1.7869 | 1.8027 | 4.0754 | 4.2806 | 4.7283 |
| (0.125, 0.167, 0.167) | 1.7222 | 1.7847 | 1.8015 | 4.0666 | 4.2854 | 4.6698 |
| (0.125, 0, 0) | 1.7178 | 1.7798 | 1.8014 | 3.9849 | 4.2889 | 4.4522 |
| (0.125, 0.167, −0.167) | 1.7151 | 1.7783 | 1.8012 | 4.0334 | 4.2942 | 4.5126 |
| (0.125, 0, 0.167) | 1.7224 | 1.7833 | 1.8007 | 4.0275 | 4.2855 | 4.5418 |
| (0.125, 0.167, 0) | 1.7209 | 1.7823 | 1.7997 | 4.0339 | 4.2907 | 4.5368 |
| (0.25, −0.333, −0.333) | 1.7304 | 1.7606 | 1.7917 | 4.1890 | 4.2897 | 4.9194 |
| (0.25, −0.333, −0.167) | 1.7239 | 1.7585 | 1.7903 | 4.1800 | 4.2896 | 4.8051 |
| (0.25, −0.167, −0.333) | 1.7319 | 1.7496 | 1.7898 | 4.1841 | 4.2847 | 4.7770 |
| (0.25, −0.333, 0.5) | 1.7257 | 1.7555 | 1.7891 | 4.1868 | 4.2943 | 4.9518 |
| (0.25, −0.167, 0.5) | 1.7343 | 1.7514 | 1.7869 | 4.1838 | 4.2846 | 4.9000 |
| (0.25, 0.5, −0.333) | 1.7237 | 1.7568 | 1.7867 | 4.1921 | 4.2982 | 4.9430 |
| (0.25, −0.167, −0.167) | 1.7198 | 1.7466 | 1.7867 | 4.1678 | 4.2887 | 4.6239 |
| (0.25, −0.333, 0) | 1.7108 | 1.7520 | 1.7866 | 4.1658 | 4.2937 | 4.7248 |
| (0.25, 0.5, 0.5) | 1.7147 | 1.7470 | 1.7863 | 4.1910 | 4.3030 | 4.9597 |
| (0.25, 0.5, −0.167) | 1.7247 | 1.7609 | 1.7856 | 4.1857 | 4.2939 | 4.9200 |
| (0.25, −0.333, 0.333) | 1.7134 | 1.7480 | 1.7855 | 4.1760 | 4.2988 | 4.8490 |
| (0.25, 0.5, 0.333) | 1.7048 | 1.7421 | 1.7852 | 4.1829 | 4.3030 | 4.9354 |
| (0.25, 0.5, 0) | 1.7157 | 1.7555 | 1.7847 | 4.1774 | 4.2938 | 4.9005 |
| (0.25, 0.5, 0.167) | 1.7046 | 1.7467 | 1.7845 | 4.1755 | 4.2980 | 4.9008 |
| (0.25, −0.333, 0.167) | 1.7046 | 1.7468 | 1.7843 | 4.1641 | 4.2985 | 4.7406 |
| (0.25, 0, −0.333) | 1.7227 | 1.7379 | 1.7823 | 4.1813 | 4.2871 | 4.6714 |
| (0.25, 0.333, 0.5) | 1.7066 | 1.7388 | 1.7815 | 4.1920 | 4.3019 | 4.8929 |
| (0.25, 0, 0.5) | 1.7300 | 1.7409 | 1.7812 | 4.1847 | 4.2829 | 4.8440 |
| (0.25, −0.167, 0.333) | 1.7247 | 1.7497 | 1.7812 | 4.1726 | 4.2886 | 4.8122 |
| (0.25, 0.333, 0.333) | 1.7041 | 1.7401 | 1.7810 | 4.1856 | 4.2971 | 4.9612 |
| (0.25, −0.167, 0) | 1.7081 | 1.7458 | 1.7808 | 4.1494 | 4.2928 | 4.5736 |
| (0.25, 0.333, −0.333) | 1.7137 | 1.7455 | 1.7798 | 4.1909 | 4.3020 | 4.8102 |
| (0.5, 0.5, 0.5) | 1.6529 | 1.7513 | 1.7795 | 4.2869 | 4.3306 | 5.0642 |
| (0.25, 0.333, 0.167) | 1.7108 | 1.7463 | 1.7792 | 4.1788 | 4.2932 | 4.9379 |
| (0.25, 0.167, 0.5) | 1.7117 | 1.7384 | 1.7787 | 4.1887 | 4.2915 | 4.8331 |
| (0.25, −0.167, 0.167) | 1.7106 | 1.7472 | 1.7781 | 4.1557 | 4.2928 | 4.6484 |
| (0.25, 0, −0.167) | 1.7122 | 1.7403 | 1.7774 | 4.1615 | 4.2914 | 4.5501 |
| (0.25, 0.167, −0.333) | 1.7102 | 1.7385 | 1.7773 | 4.1851 | 4.2961 | 4.6840 |
| (0.25, 0.333, 0) | 1.7186 | 1.7528 | 1.7770 | 4.1780 | 4.2942 | 4.8570 |
| (0.375, −0.333, 0.5) | 1.6783 | 1.7581 | 1.7770 | 4.2690 | 4.3029 | 5.0199 |
| (0.25, 0.333, −0.167) | 1.7193 | 1.7535 | 1.7769 | 4.1835 | 4.2982 | 4.7963 |
| (0.375, −0.333, −0.333) | 1.6829 | 1.7604 | 1.7767 | 4.2672 | 4.3037 | 4.9878 |
| (0.25, 0.167, 0.333) | 1.7159 | 1.7422 | 1.7762 | 4.1822 | 4.2873 | 4.9134 |
| (0.375, 0.5, −0.333) | 1.6769 | 1.7596 | 1.7760 | 4.2707 | 4.3084 | 5.0176 |
| (0.25, 0, 0.333) | 1.7288 | 1.7450 | 1.7757 | 4.1762 | 4.2830 | 4.8488 |
| (0.5, 0.5, 0.333) | 1.6548 | 1.7526 | 1.7750 | 4.2849 | 4.3311 | 5.0540 |
| (0.375, 0.5, 0.5) | 1.6709 | 1.7562 | 1.7749 | 4.2720 | 4.3093 | 5.0285 |
| (0.5, 0.333, 0.5) | 1.6563 | 1.7508 | 1.7733 | 4.2828 | 4.3291 | 5.0442 |
| (0.5, 0.333, −0.333) | 1.6541 | 1.7458 | 1.7728 | 4.2834 | 4.3308 | 5.0169 |
| (0.25, 0.167, −0.167) | 1.7108 | 1.7451 | 1.7720 | 4.1728 | 4.2969 | 4.6195 |
| (0.25, 0.167, 0.167) | 1.7184 | 1.7463 | 1.7719 | 4.1736 | 4.2885 | 4.8127 |
| (0.375, −0.333, −0.167) | 1.6805 | 1.7562 | 1.7717 | 4.2635 | 4.3072 | 4.9072 |
| (0.375, −0.333, 0.333) | 1.6713 | 1.7527 | 1.7712 | 4.2675 | 4.3058 | 4.9644 |
| (0.25, 0, 0) | 1.7088 | 1.7455 | 1.7711 | 4.1514 | 4.2915 | 4.5564 |
| (0.25, 0, 0.167) | 1.7181 | 1.7476 | 1.7704 | 4.1626 | 4.2874 | 4.6824 |
| (0.375, 0.5, −0.167) | 1.6802 | 1.7612 | 1.7697 | 4.2661 | 4.3079 | 4.9964 |
| (0.375, 0.5, 0.333) | 1.6688 | 1.7526 | 1.7694 | 4.2687 | 4.3096 | 5.0114 |
| (0.375, −0.167, −0.333) | 1.6853 | 1.7504 | 1.7694 | 4.2626 | 4.3028 | 4.8832 |
| (0.25, 0.167, 0) | 1.7148 | 1.7494 | 1.7688 | 4.1685 | 4.2933 | 4.6743 |
| (0.375, −0.167, 0.5) | 1.6861 | 1.7540 | 1.7687 | 4.2631 | 4.2979 | 4.9744 |
| (0.5, 0.333, 0.333) | 1.6607 | 1.7541 | 1.7673 | 4.2795 | 4.3288 | 5.0434 |
| (0.375, 0.333, −0.333) | 1.6716 | 1.7515 | 1.7666 | 4.2695 | 4.3128 | 4.9385 |
| (0.375, 0.5, 0.167) | 1.6721 | 1.7507 | 1.7666 | 4.2640 | 4.3086 | 4.9833 |
| (0.375, 0.5, 0) | 1.6775 | 1.7555 | 1.7665 | 4.2628 | 4.3079 | 4.9789 |
| (0.5, 0.5, 0.167) | 1.6580 | 1.7552 | 1.7663 | 4.2809 | 4.3321 | 5.0345 |
| (0.375, −0.333, 0) | 1.6730 | 1.7512 | 1.7661 | 4.2622 | 4.3096 | 4.8546 |
| (0.5, 0.333, −0.167) | 1.6556 | 1.7451 | 1.7658 | 4.2810 | 4.3325 | 4.9863 |
| (0.375, 0.333, 0.5) | 1.6705 | 1.7500 | 1.7655 | 4.2691 | 4.3110 | 4.9828 |
| (0.375, −0.333, 0.167) | 1.6682 | 1.7499 | 1.7653 | 4.2645 | 4.3089 | 4.8801 |
| (0.375, 0.333, 0.333) | 1.6755 | 1.7456 | 1.7641 | 4.2646 | 4.3073 | 5.0236 |
| (0.375, −0.167, 0.333) | 1.6807 | 1.7497 | 1.7639 | 4.2620 | 4.2994 | 4.9432 |

BoltzTraP2 returned 1.8224 eV for the valence band's top and 3.9087 eV for the conduction band's bottom. Their difference is a gap of 2.086 eV, against 1.997 eV in the run that relaxed the cell, which had rVV10 and other settings. A semilocal gap is too narrow, and a hybrid functional widens it by mixing in exact exchange. In separate runs in our DFT code, the dielectric-dependent hybrid of r²SCAN made this state's gap 2.925 eV wider than r²SCAN did, so for transport the two sides were moved that much further apart. That matters only for carriers that heat excites across it, and leaves the masses as they are.

A series can swing between its points, so 40 further k-points beside the edges were calculated and kept out of the fit:

| k | V1 calculated | V1 fitted | C1 calculated | C1 fitted |
| --- | --- | --- | --- | --- |
| (−0.005, 0.005, −0.012) | 1.8154 | 1.8154 | 3.9091 | 3.9091 |
| (0.014, −0.026, −0.009) | 1.8153 | 1.8153 | 3.9110 | 3.9110 |
| (−0.035, −0.016, 0.032) | 1.8142 | 1.8142 | 3.9167 | 3.9167 |
| (0.028, −0.068, 0.059) | 1.8149 | 1.8148 | 3.9204 | 3.9204 |
| (−0.005, 0.005, 0.155) | 1.8161 | 1.8160 | 3.9508 | 3.9508 |
| (0.014, −0.026, 0.158) | 1.8156 | 1.8156 | 3.9492 | 3.9492 |
| (−0.035, −0.016, 0.199) | 1.8153 | 1.8152 | 3.9706 | 3.9706 |
| (0.028, −0.068, 0.226) | 1.8154 | 1.8154 | 3.9792 | 3.9792 |
| (−0.005, 0.005, 0.488) | 1.8199 | 1.8200 | 4.0528 | 4.0528 |
| (0.014, −0.026, 0.491) | 1.8196 | 1.8197 | 4.0532 | 4.0532 |
| (−0.035, −0.016, −0.468) | 1.8183 | 1.8183 | 4.0558 | 4.0558 |
| (0.028, −0.068, −0.441) | 1.8190 | 1.8192 | 4.0548 | 4.0548 |
| (−0.005, 0.171, −0.012) | 1.8163 | 1.8163 | 3.9542 | 3.9542 |
| (0.014, 0.14, −0.009) | 1.8156 | 1.8156 | 3.9449 | 3.9448 |
| (−0.035, 0.15, 0.032) | 1.8155 | 1.8155 | 3.9546 | 3.9546 |
| (0.028, 0.099, 0.059) | 1.8148 | 1.8148 | 3.9489 | 3.9489 |
| (−0.005, 0.171, 0.322) | 1.8204 | 1.8205 | 4.0492 | 4.0491 |
| (0.014, 0.14, 0.325) | 1.8199 | 1.8197 | 4.0466 | 4.0466 |
| (−0.035, 0.15, 0.365) | 1.8188 | 1.8193 | 4.0552 | 4.0553 |
| (0.028, 0.099, 0.392) | 1.8190 | 1.8186 | 4.0536 | 4.0536 |
| (−0.005, 0.171, −0.178) | 1.8161 | 1.8161 | 3.9658 | 3.9657 |
| (0.014, 0.14, −0.175) | 1.8157 | 1.8156 | 3.9599 | 3.9598 |
| (−0.035, 0.15, −0.135) | 1.8150 | 1.8149 | 3.9521 | 3.9521 |
| (0.028, 0.099, −0.108) | 1.8147 | 1.8147 | 3.9365 | 3.9365 |
| (−0.005, 0.338, −0.012) | 1.8199 | 1.8199 | 4.0215 | 4.0215 |
| (0.014, 0.307, −0.009) | 1.8190 | 1.8190 | 4.0152 | 4.0152 |
| (−0.035, 0.317, 0.032) | 1.8186 | 1.8187 | 4.0219 | 4.0219 |
| (0.028, 0.265, 0.059) | 1.8182 | 1.8182 | 4.0167 | 4.0166 |
| (−0.005, 0.338, 0.155) | 1.8217 | 1.8217 | 4.0452 | 4.0451 |
| (0.014, 0.307, 0.158) | 1.8211 | 1.8210 | 4.0424 | 4.0424 |
| (−0.035, 0.317, 0.199) | 1.8201 | 1.8204 | 4.0512 | 4.0512 |
| (0.028, 0.265, 0.226) | 1.8200 | 1.8197 | 4.0495 | 4.0495 |
| (−0.005, −0.495, −0.012) | 1.8223 | 1.8223 | 4.0447 | 4.0446 |
| (0.014, 0.474, −0.009) | 1.8220 | 1.8220 | 4.0446 | 4.0446 |
| (−0.035, 0.484, 0.032) | 1.8208 | 1.8208 | 4.0481 | 4.0481 |
| (0.028, 0.432, 0.059) | 1.8212 | 1.8211 | 4.0468 | 4.0468 |
| (0.12, 0.005, −0.012) | 1.8025 | 1.8025 | 3.9788 | 3.9788 |
| (0.139, −0.026, −0.009) | 1.7994 | 1.7994 | 3.9983 | 3.9988 |
| (0.09, −0.016, 0.032) | 1.8078 | 1.8078 | 3.9508 | 3.9507 |
| (0.153, −0.068, 0.059) | 1.7967 | 1.7967 | 4.0199 | 4.0207 |

Over all the bands, weighted by how near each level is to its edge, the root mean square miss is 0.2 meV. The series doesn't overshoot the calculated edges.

#### Valleys and band edges

A valley is a minimum of a band's distance from the gap. Minima with a barrier of under 15 meV between them count as one valley, which is placed at a point of symmetry if it holds one, and its depth is that of its lowest point. These lie within 0.3 eV of their edge. Copies are those that symmetry makes, less any that are joined in that way, and more copies or bands hold more carriers at the same energy.

| Carriers | k | Depth (eV) | Copies | Bands |
| --- | --- | --- | --- | --- |
| holes | (0, 0.5, 0) | 0.000 | 1 | 1 |
| holes | (0, 0, 0.5) | 0.016 | 1 | 1 |
| holes | (0, 0, 0.5) | 0.080 | 1 | 1 |
| holes | (0, 0.5, 0.5) | 0.205 | 1 | 1 |
| electrons | (0, 0, 0) | 0.000 | 1 | 1 |

The highest valence band is 0.07 eV wide among the calculated points, and the lowest conduction band 0.38 eV.

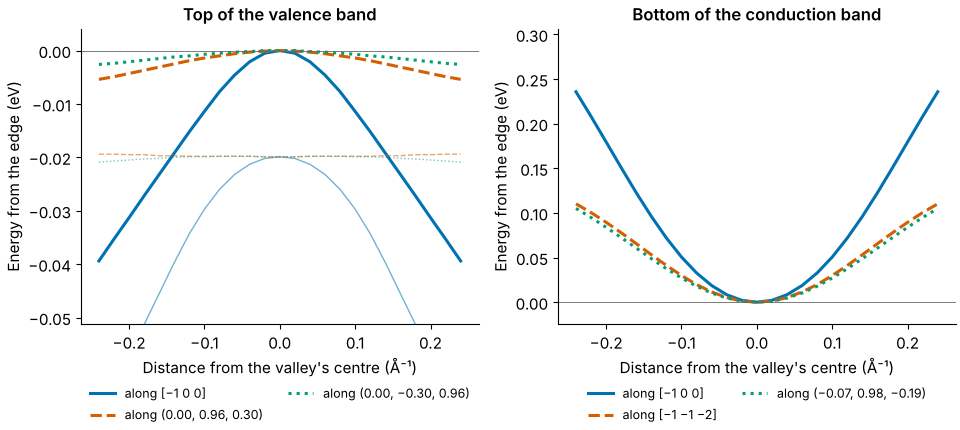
The interpolated bands of ordering S4 of Na15TaVSbO15 near each edge, in r²SCAN, along the three principal axes of that side's conductivity. Thick lines are the band at the edge, and thin ones any of the next three that come into view. The two panels have their own scales.

The band at the holes' edge, in eV from that edge, through k = (0, 0.5, 0):

| Distance (Å⁻¹) | Along [−1 0 0] | Along (0.00, 0.96, 0.30) | Along (0.00, −0.30, 0.96) |
| --- | --- | --- | --- |
| −0.24 | −0.0394 | −0.0054 | −0.0026 |
| −0.22 | −0.0353 | −0.0049 | −0.0024 |
| −0.20 | −0.0313 | −0.0043 | −0.0021 |
| −0.18 | −0.0272 | −0.0037 | −0.0018 |
| −0.16 | −0.0232 | −0.0031 | −0.0015 |
| −0.14 | −0.0192 | −0.0025 | −0.0012 |
| −0.12 | −0.0152 | −0.0019 | −0.0010 |
| −0.10 | −0.0114 | −0.0014 | −0.0007 |
| −0.08 | −0.0077 | −0.0010 | −0.0005 |
| −0.06 | −0.0046 | −0.0006 | −0.0003 |
| −0.04 | −0.0021 | −0.0003 | −0.0002 |
| −0.02 | −0.0005 | −0.0001 | 0.0000 |
| 0.00 | 0.0000 | 0.0000 | 0.0000 |
| 0.02 | −0.0005 | −0.0001 | 0.0000 |
| 0.04 | −0.0021 | −0.0003 | −0.0002 |
| 0.06 | −0.0046 | −0.0006 | −0.0003 |
| 0.08 | −0.0077 | −0.0010 | −0.0005 |
| 0.10 | −0.0114 | −0.0014 | −0.0007 |
| 0.12 | −0.0152 | −0.0019 | −0.0010 |
| 0.14 | −0.0192 | −0.0025 | −0.0012 |
| 0.16 | −0.0232 | −0.0031 | −0.0015 |
| 0.18 | −0.0272 | −0.0037 | −0.0018 |
| 0.20 | −0.0313 | −0.0043 | −0.0021 |
| 0.22 | −0.0353 | −0.0049 | −0.0024 |
| 0.24 | −0.0394 | −0.0054 | −0.0026 |

Its rise is its mean move away from the gap at ±0.04 Å⁻¹, and a parabola has m/mₑ = 3.81 eV Å² × k² over that rise. These masses are the fitted series' at this one point, and the next section's average over all the warm carriers.

| Along | Rise (meV) | Mass (mₑ) |
| --- | --- | --- |
| [−1 0 0] | 2.10 | 2.9 |
| (0.00, 0.96, 0.30) | 0.30 | 20 |
| (0.00, −0.30, 0.96) | 0.20 | flat |

The band at the electrons' edge, in eV from that edge, through k = (0, 0, 0):

| Distance (Å⁻¹) | Along [−1 0 0] | Along [−1 −1 −2] | Along (−0.07, 0.98, −0.19) |
| --- | --- | --- | --- |
| −0.24 | 0.2357 | 0.1102 | 0.1051 |
| −0.22 | 0.2081 | 0.1004 | 0.0949 |
| −0.20 | 0.1795 | 0.0895 | 0.0839 |
| −0.18 | 0.1507 | 0.0778 | 0.0724 |
| −0.16 | 0.1226 | 0.0656 | 0.0606 |
| −0.14 | 0.0961 | 0.0532 | 0.0488 |
| −0.12 | 0.0719 | 0.0412 | 0.0375 |
| −0.10 | 0.0506 | 0.0299 | 0.0271 |
| −0.08 | 0.0328 | 0.0198 | 0.0179 |
| −0.06 | 0.0187 | 0.0115 | 0.0103 |
| −0.04 | 0.0084 | 0.0052 | 0.0047 |
| −0.02 | 0.0021 | 0.0013 | 0.0012 |
| 0.00 | 0.0000 | 0.0000 | 0.0000 |
| 0.02 | 0.0021 | 0.0013 | 0.0012 |
| 0.04 | 0.0084 | 0.0052 | 0.0047 |
| 0.06 | 0.0187 | 0.0115 | 0.0103 |
| 0.08 | 0.0328 | 0.0198 | 0.0179 |
| 0.10 | 0.0506 | 0.0299 | 0.0271 |
| 0.12 | 0.0719 | 0.0412 | 0.0375 |
| 0.14 | 0.0961 | 0.0532 | 0.0488 |
| 0.16 | 0.1226 | 0.0656 | 0.0606 |
| 0.18 | 0.1507 | 0.0778 | 0.0724 |
| 0.20 | 0.1795 | 0.0895 | 0.0839 |
| 0.22 | 0.2081 | 0.1004 | 0.0949 |
| 0.24 | 0.2357 | 0.1102 | 0.1051 |

Its rises and masses are found in the same way.

| Along | Rise (meV) | Mass (mₑ) |
| --- | --- | --- |
| [−1 0 0] | 8.40 | 0.73 |
| [−1 −1 −2] | 5.20 | 1.2 |
| (−0.07, 0.98, −0.19) | 4.70 | 1.3 |

#### Effective masses

The mass that counts for conduction averages over every valley and band that the carriers occupy. With one time τ between collisions, σ = ne²τ/m, so the calculated σ/τ and n give the tensor 1/m without any knowledge of τ.

For holes at 300 K, BoltzTraP2 returned these densities and conductivities, with σ/τ in 10¹⁶ S/(m s):

| Fermi level into the band (eV) | Holes per cm³ | xx | xy | xz | yy | yz | zz |
| --- | --- | --- | --- | --- | --- | --- | --- |
| −0.310 | 1.37×10¹⁶ | 0.0049 | 0.0000 | 0.0000 | 0.0002 | 0.0000 | 0.0001 |
| −0.290 | 2.96×10¹⁶ | 0.0106 | 0.0000 | 0.0000 | 0.0004 | 0.0001 | 0.0002 |
| −0.270 | 6.42×10¹⁶ | 0.0231 | 0.0001 | 0.0001 | 0.0008 | 0.0001 | 0.0005 |
| −0.250 | 1.39×10¹⁷ | 0.0500 | 0.0001 | 0.0002 | 0.0018 | 0.0003 | 0.0010 |
| −0.230 | 3.02×10¹⁷ | 0.1085 | 0.0003 | 0.0003 | 0.0040 | 0.0006 | 0.0023 |
| −0.210 | 6.54×10¹⁷ | 0.2351 | 0.0006 | 0.0007 | 0.0086 | 0.0013 | 0.0049 |
| −0.190 | 1.42×10¹⁸ | 0.5096 | 0.0013 | 0.0016 | 0.0187 | 0.0028 | 0.0107 |
| −0.170 | 3.07×10¹⁸ | 1.1040 | 0.0028 | 0.0034 | 0.0405 | 0.0060 | 0.0231 |
| −0.150 | 6.66×10¹⁸ | 2.3905 | 0.0061 | 0.0074 | 0.0878 | 0.0129 | 0.0501 |
| −0.130 | 1.44×10¹⁹ | 5.1695 | 0.0133 | 0.0161 | 0.1901 | 0.0280 | 0.1084 |
| −0.110 | 3.11×10¹⁹ | 11.1490 | 0.0290 | 0.0348 | 0.4108 | 0.0604 | 0.2343 |
| −0.090 | 6.70×10¹⁹ | 23.9054 | 0.0636 | 0.0755 | 0.8849 | 0.1300 | 0.5048 |

Between those rows, the 1.0×10¹⁷ holes per cm³ of a net doping of 10¹⁷ have this σ/τ, in the same unit:

```
    0.035936     0.000092     0.000111
    0.000092     0.001319     0.000194
    0.000111     0.000194     0.000752
```

Dividing by ne²/mₑ = 0.2818, also in that unit, gives 1/m in 1/mₑ:

```
    0.12753     0.00033     0.00040
    0.00033     0.00468     0.00069
    0.00040     0.00069     0.00267
```

Its principal masses are 7.8 along [1 0 0], over 30 along (0.00, 0.96, 0.30) and over 30 along (0.00, −0.30, 0.96). The conductivity mass of grains side by side is their harmonic mean, 22.2 mₑ. The Fermi level lies 0.259 eV from the edge, inside the gap, where one parabolic band of free electrons would hold 1.14×10¹⁵ per cm³. The density-of-states mass is therefore (1.00×10¹⁷/1.14×10¹⁵)^(2/3) = 19.8 mₑ.

With four different tenths of the k-points left out of the fit, though never the two at the edges, the conductivity mass is 22.32, 22.38, 22.28 and 22.26. Its largest change, 0.14 mₑ, is taken as the error from the sampling.

For electrons at 300 K, BoltzTraP2 returned these densities and conductivities, with σ/τ in 10¹⁶ S/(m s):

| Fermi level into the band (eV) | Electrons per cm³ | xx | xy | xz | yy | yz | zz |
| --- | --- | --- | --- | --- | --- | --- | --- |
| −0.210 | 1.08×10¹⁶ | 0.0342 | 0.0011 | −0.0017 | 0.0136 | 0.0002 | 0.0150 |
| −0.190 | 2.34×10¹⁶ | 0.0742 | 0.0024 | −0.0037 | 0.0294 | 0.0004 | 0.0325 |
| −0.170 | 5.06×10¹⁶ | 0.1608 | 0.0051 | −0.0081 | 0.0637 | 0.0009 | 0.0705 |
| −0.150 | 1.10×10¹⁷ | 0.3483 | 0.0111 | −0.0175 | 0.1379 | 0.0019 | 0.1527 |
| −0.130 | 2.38×10¹⁷ | 0.7542 | 0.0241 | −0.0378 | 0.2985 | 0.0042 | 0.3306 |
| −0.110 | 5.14×10¹⁷ | 1.6307 | 0.0521 | −0.0818 | 0.6449 | 0.0089 | 0.7144 |
| −0.090 | 1.11×10¹⁸ | 3.5163 | 0.1122 | −0.1763 | 1.3886 | 0.0191 | 1.5382 |
| −0.070 | 2.38×10¹⁸ | 7.5369 | 0.2403 | −0.3776 | 2.9673 | 0.0398 | 3.2875 |
| −0.050 | 5.05×10¹⁸ | 15.9596 | 0.5077 | −0.7979 | 6.2432 | 0.0798 | 6.9188 |
| −0.030 | 1.05×10¹⁹ | 33.0112 | 1.0454 | −1.6434 | 12.7463 | 0.1464 | 14.1338 |
| −0.010 | 2.11×10¹⁹ | 65.5560 | 2.0578 | −3.2362 | 24.6866 | 0.2221 | 27.4044 |
| +0.010 | 4.01×10¹⁹ | 122.5740 | 3.7849 | −5.9557 | 44.1550 | 0.2021 | 49.1153 |
| +0.030 | 7.17×10¹⁹ | 213.0560 | 6.3953 | −10.0673 | 71.4500 | −0.1863 | 79.7381 |

Between those rows, the 1.0×10¹⁷ electrons per cm³ of a net doping of 10¹⁷ have this σ/τ, in the same unit:

```
    0.3174     0.0101    -0.0159
    0.0101     0.1257     0.0018
   -0.0159     0.0018     0.1392
```

Dividing by ne²/mₑ = 0.2818, also in that unit, gives 1/m in 1/mₑ:

```
    1.126     0.036    -0.057
    0.036     0.446     0.006
   -0.057     0.006     0.494
```

Its principal masses are 0.88 along [1 0 0], 2.0 along [1 1 2] and 2.3 along (−0.07, 0.98, −0.19). The conductivity mass of grains side by side is their harmonic mean, 1.45 mₑ. The Fermi level lies 0.152 eV from the edge, inside the gap, where one parabolic band of free electrons would hold 6.90×10¹⁶ per cm³. The density-of-states mass is therefore (1.00×10¹⁷/6.90×10¹⁶)^(2/3) = 1.28 mₑ.

With four different tenths of the k-points left out of the fit, though never the two at the edges, the conductivity mass is 1.452, 1.452, 1.448 and 1.452. Its largest change, 0.0037 mₑ, is taken as the error from the sampling. BoltzTraP2's four fits and sums, for both carriers, took 10 s on 4 CPUs (Intel Xeon).

Hotter carriers reach further from the edge, where a band is no longer a parabola and other valleys begin:

| Carriers | T (K) | Lightest | Middle | Heaviest | Conductivity mass | Density-of-states mass |
| --- | --- | --- | --- | --- | --- | --- |
| holes | 300 | 7.84 | over 30 | over 30 | 22.2 | 19.8 |
| holes | 600 | 14.1 | over 30 | over 30 | over 30 | 15.8 |
| holes | 900 | 20.1 | over 30 | over 30 | over 30 | 13.2 |
| electrons | 300 | 0.882 | 2.04 | 2.26 | 1.45 | 1.28 |
| electrons | 600 | 1.21 | 4.87 | 5.48 | 2.48 | 1.73 |
| electrons | 900 | 1.69 | 9.80 | 11.3 | 3.83 | 2.06 |

#### The undoped crystal

A band holds carriers as N = 2(m kT/2πħ²)^(3/2) levels at its edge would, with m the density-of-states mass above. Heat then excites nᵢ = √(N_c N_v) exp(−E_g/2kT) of each kind. The gap is 2.086 + 2.925 = 5.011 eV, with the correction from the dielectric-dependent hybrid of r²SCAN, and is kept at its value for atoms at rest. Hybrids differ in how much exact exchange they mix in, and so in the gap. In the calculation of this polymorph's optics, HSE06 widens it by 3.329 − 2.195 = 1.134 eV. That would multiply nᵢ at 300 K by exp((2.925 − 1.134) eV/2kT), which is about 1.1×10¹⁵, and shows how uncertain nᵢ is.

| T (K) | N_c (per cm³) | N_v (per cm³) | E_g/2kT | nᵢ (per cm³) | Fermi level above the valence top (eV) |
| --- | --- | --- | --- | --- | --- |
| 300 | 3.64×10¹⁹ | 2.21×10²¹ | 96.92 | 2.29×10⁻²² | 2.559 |
| 600 | 1.61×10²⁰ | 4.46×10²¹ | 48.46 | 0.761 | 2.592 |
| 900 | 3.85×10²⁰ | 6.23×10²¹ | 32.31 | 1.44×10⁷ | 2.614 |

#### The Hall effect

With one kind of carrier alone, a Hall measurement gives n/r in place of the carriers' density n. With one time between collisions, the factor r is 1 for a single parabolic band, and departs from it where bands are warped or where light and heavy carriers conduct together. The sums were taken on a mesh of 81×63×63. For each carrier, S is the sum of v²(−∂f/∂E) along an axis, in 1/mₑ, and A is that of the slopes times the band's curvature in the plane of two axes, in 1/mₑ². For a field along axis 3, r₃ = A₁₂/(S₁S₂), and likewise for the others. None is given where the carriers would have to move along an axis with a mass over 3, since they would hop. A time that changes with energy would raise r. The fit and these sums took 19 s on 16 CPUs (AMD EPYC).

For electrons, axes 1, 2 and 3 lie along [−1 0 0], [−1 −1 −2] and (−0.07, 0.98, −0.19).

| T (K) | Per cm³ | S₁ | S₂ | S₃ | A₂₃ | A₁₃ | A₁₂ | r₁ | r₂ | r₃ |
| --- | --- | --- | --- | --- | --- | --- | --- | --- | --- | --- |
| 300 | 10¹⁷ | 1.133 | 0.4907 | 0.4423 | 0.2650 | 0.5419 | 0.6017 | 1.22 | 1.08 | 1.08 |
| 300 | 10¹⁹ | 1.122 | 0.4746 | 0.4281 | 0.2509 | 0.5213 | 0.5786 | 1.23 | 1.09 | 1.09 |
| 300 | 10²⁰ | 1.035 | 0.3587 | 0.3254 | 0.1601 | 0.3789 | 0.4185 | 1.37 | 1.13 | 1.13 |
| 600 | 10¹⁷ | 0.8227 | 0.2035 | 0.1855 | 0.08786 | 0.2145 | 0.2359 | 2.33 | 1.41 | 1.41 |
| 600 | 10¹⁹ | 0.8184 | 0.1996 | 0.1820 | 0.08545 | 0.2100 | 0.2309 | 2.36 | 1.41 | 1.42 |
| 600 | 10²⁰ | 0.7832 | 0.1686 | 0.1543 | 0.06729 | 0.1752 | 0.1921 | 2.59 | 1.46 | 1.46 |
| 900 | 10¹⁷ | 0.5912 | 0.1006 | 0.09235 | 0.03886 | 0.1035 | 0.1131 | 4.20 | 1.91 | 1.92 |
| 900 | 10¹⁹ | 0.5890 | 0.09935 | 0.09127 | 0.03825 | 0.1022 | 0.1117 | 4.24 | 1.92 | 1.93 |
| 900 | 10²⁰ | 0.5704 | 0.08936 | 0.08225 | 0.03324 | 0.09132 | 0.09961 | 4.55 | 1.97 | 1.98 |

#### Limits

A mass's error bar is its largest change when a tenth of the k-points is left out of the fit. That covers the sampling alone, and not the functional or the model. Two of the holes' bands meet within 0.1 eV of the edge. The series rounds such a crossing, which can move the mass by more than its error bar. No Boltzmann mobility of S29 is given for holes. The holes' conductivity mass is over 3 electron masses, so they would go only about an atomic spacing between collisions, and band transport doesn't describe them. No Boltzmann mobility of S29 is given for electrons. It would need the static permittivity and the elastic constants of this cell from DFT. Whether the crystal can be doped is a question for its defects.

## Thermoelectric transport

The bands are VASP's, in r²SCAN, with a Hubbard U where the polymorph has one.

### Thermoelectric transport in Na15TaVSbO15 (S4)

State S29 stands for the polymorph. Values are also given for S4, which has no share of its own. The bands, and any rates of scattering, are those of the calculation of the carriers.

### Ordering S29

#### From the bands alone

The Seebeck coefficient S is the mean entropy that a carrier takes with it, over its charge. It depends on how the time between collisions changes with energy, and not on its size, so with few carriers, all of one kind, the bands nearly settle it. Rigid bands are filled to each doping. Two simple models show how much it hangs on the scattering: one time for all carriers, and a rate in proportion to the density of states, as sound waves give. σ/τ is the conductivity for each second of that one time. A mean S is tr(σS)/tr σ, in which each direction counts by its conductivity, so off-diagonal terms can put it outside the three entries shown. The second model's rate can turn the sign of S, which is that model's doing and no prediction. Where heat excites about as many carriers as the doping gives, electrons and holes cancel in S, which then hangs on the gap and on the ratio of their times.

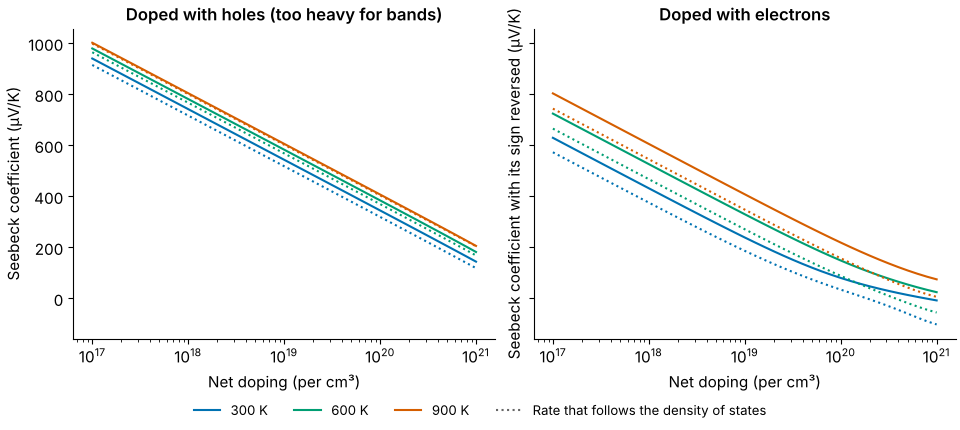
The Seebeck coefficient of ordering S29 of Na15TaVSbO15 (S4) from its bands alone, for grains side by side. Solid lines give every carrier the same time between collisions, and dotted ones a rate of scattering in proportion to the density of states. Where the carriers are too heavy for bands, the values are only formal.

With holes, which are too heavy for band transport, so that these are formal values, BoltzTraP2's sums give the following, with S in μV/K:

| T (K) | Net doping per cm³ | Fermi level into the band (eV) | S xx | S yy | S zz | Mean S | Mean S in the second model | σ/τ (S/(m s)) |
| --- | --- | --- | --- | --- | --- | --- | --- | --- |
| 300 | 10¹⁷ | −0.242 | +940 | +1025 | +967 | +941 | +915 | 2.67×10¹⁴ |
| 300 | 3×10¹⁷ | −0.214 | +845 | +930 | +873 | +846 | +821 | 8.02×10¹⁴ |
| 300 | 10¹⁸ | −0.183 | +742 | +826 | +769 | +742 | +717 | 2.67×10¹⁵ |
| 300 | 3×10¹⁸ | −0.154 | +647 | +732 | +674 | +648 | +622 | 8.01×10¹⁵ |
| 300 | 10¹⁹ | −0.123 | +543 | +628 | +571 | +544 | +519 | 2.67×10¹⁶ |
| 300 | 3×10¹⁹ | −0.094 | +448 | +533 | +476 | +449 | +424 | 7.98×10¹⁶ |
| 300 | 10²⁰ | −0.063 | +344 | +429 | +373 | +345 | +320 | 2.63×10¹⁷ |
| 300 | 3×10²⁰ | −0.033 | +249 | +334 | +281 | +250 | +225 | 7.60×10¹⁷ |
| 300 | 10²¹ | +0.005 | +142 | +230 | +187 | +144 | +119 | 2.23×10¹⁸ |
| 600 | 10¹⁷ | −0.531 | +976 | +1052 | +1035 | +980 | +965 | 1.36×10¹⁴ |
| 600 | 3×10¹⁷ | −0.474 | +882 | +957 | +940 | +885 | +871 | 4.07×10¹⁴ |
| 600 | 10¹⁸ | −0.412 | +778 | +854 | +836 | +782 | +767 | 1.36×10¹⁵ |
| 600 | 3×10¹⁸ | −0.355 | +683 | +759 | +742 | +687 | +673 | 4.07×10¹⁵ |
| 600 | 10¹⁹ | −0.293 | +580 | +655 | +638 | +583 | +569 | 1.35×10¹⁶ |
| 600 | 3×10¹⁹ | −0.236 | +485 | +561 | +543 | +489 | +474 | 4.05×10¹⁶ |
| 600 | 10²⁰ | −0.173 | +381 | +457 | +440 | +385 | +370 | 1.34×10¹⁷ |
| 600 | 3×10²⁰ | −0.115 | +285 | +362 | +346 | +289 | +275 | 3.90×10¹⁷ |
| 600 | 10²¹ | −0.047 | +178 | +256 | +244 | +182 | +169 | 1.18×10¹⁸ |
| 900 | 10¹⁷ | −0.831 | +998 | +1063 | +1052 | +1003 | +999 | 8.67×10¹³ |
| 900 | 3×10¹⁷ | −0.746 | +904 | +970 | +960 | +908 | +905 | 2.60×10¹⁴ |
| 900 | 10¹⁸ | −0.653 | +800 | +867 | +857 | +805 | +801 | 8.67×10¹⁴ |
| 900 | 3×10¹⁸ | −0.568 | +706 | +773 | +762 | +710 | +706 | 2.60×10¹⁵ |
| 900 | 10¹⁹ | −0.474 | +602 | +669 | +658 | +606 | +603 | 8.67×10¹⁵ |
| 900 | 3×10¹⁹ | −0.389 | +507 | +574 | +564 | +512 | +508 | 2.59×10¹⁶ |
| 900 | 10²⁰ | −0.295 | +403 | +471 | +460 | +408 | +404 | 8.58×10¹⁶ |
| 900 | 3×10²⁰ | −0.208 | +308 | +375 | +365 | +312 | +309 | 2.52×10¹⁷ |
| 900 | 10²¹ | −0.109 | +201 | +270 | +260 | +206 | +205 | 7.76×10¹⁷ |

With four different tenths of the k-points left out of the fit, the mean S at 300 K and 10¹⁹ holes per cm³ is +543.8, +543.6, +543.4 and +543.7.

With electrons, BoltzTraP2's sums give the following, with S in μV/K:

| T (K) | Net doping per cm³ | Fermi level into the band (eV) | S xx | S yy | S zz | Mean S | Mean S in the second model | σ/τ (S/(m s)) |
| --- | --- | --- | --- | --- | --- | --- | --- | --- |
| 300 | 10¹⁷ | −0.126 | −633 | −627 | −628 | −630 | −573 | 4.14×10¹⁵ |
| 300 | 3×10¹⁷ | −0.097 | −539 | −533 | −534 | −535 | −479 | 1.24×10¹⁶ |
| 300 | 10¹⁸ | −0.065 | −435 | −430 | −430 | −432 | −376 | 4.14×10¹⁶ |
| 300 | 3×10¹⁸ | −0.036 | −342 | −336 | −337 | −339 | −283 | 1.24×10¹⁷ |
| 300 | 10¹⁹ | 0.000 | −243 | −236 | −237 | −239 | −187 | 4.07×10¹⁷ |
| 300 | 3×10¹⁹ | +0.041 | −160 | −152 | −153 | −155 | −107 | 1.18×10¹⁸ |
| 300 | 10²⁰ | +0.108 | −88 | −75 | −77 | −81 | −35 | 3.44×10¹⁸ |
| 300 | 3×10²⁰ | +0.196 | −50 | −16 | −19 | −32 | +27 | 6.78×10¹⁸ |
| 300 | 10²¹ | +0.284 | −28 | +61 | +57 | +8 | +102 | 7.92×10¹⁸ |
| 600 | 10¹⁷ | −0.319 | −739 | −715 | −717 | −725 | −666 | 2.92×10¹⁵ |
| 600 | 3×10¹⁷ | −0.262 | −644 | −621 | −623 | −630 | −571 | 8.74×10¹⁵ |
| 600 | 10¹⁸ | −0.199 | −540 | −517 | −519 | −527 | −468 | 2.91×10¹⁶ |
| 600 | 3×10¹⁸ | −0.142 | −446 | −423 | −425 | −432 | −373 | 8.69×10¹⁶ |
| 600 | 10¹⁹ | −0.078 | −344 | −320 | −322 | −330 | −271 | 2.85×10¹⁷ |
| 600 | 3×10¹⁹ | −0.015 | −255 | −229 | −231 | −240 | −181 | 8.14×10¹⁷ |
| 600 | 10²⁰ | +0.062 | −167 | −136 | −138 | −149 | −89 | 2.31×10¹⁸ |
| 600 | 3×10²⁰ | +0.145 | −104 | −61 | −64 | −81 | −14 | 4.70×10¹⁸ |
| 600 | 10²¹ | +0.241 | −51 | +4 | +2 | −25 | +55 | 6.80×10¹⁸ |
| 900 | 10¹⁷ | −0.565 | −821 | −792 | −793 | −804 | −744 | 1.50×10¹⁵ |
| 900 | 3×10¹⁷ | −0.480 | −726 | −697 | −699 | −709 | −650 | 4.51×10¹⁵ |
| 900 | 10¹⁸ | −0.387 | −623 | −594 | −595 | −606 | −546 | 1.50×10¹⁶ |
| 900 | 3×10¹⁸ | −0.301 | −528 | −499 | −501 | −511 | −451 | 4.49×10¹⁶ |
| 900 | 10¹⁹ | −0.207 | −425 | −396 | −398 | −408 | −348 | 1.48×10¹⁷ |
| 900 | 3×10¹⁹ | −0.120 | −333 | −303 | −305 | −316 | −256 | 4.29×10¹⁷ |
| 900 | 10²⁰ | −0.021 | −237 | −206 | −208 | −219 | −158 | 1.28×10¹⁸ |
| 900 | 3×10²⁰ | +0.075 | −159 | −127 | −128 | −141 | −76 | 2.96×10¹⁸ |
| 900 | 10²¹ | +0.191 | −87 | −65 | −64 | −75 | −6 | 5.46×10¹⁸ |

With four different tenths of the k-points left out of the fit, the mean S at 300 K and 10¹⁹ electrons per cm³ is −239.0, −239.2, −239.0 and −239.0.

### Ordering S4

#### From the bands alone

The Seebeck coefficient S is the mean entropy that a carrier takes with it, over its charge. It depends on how the time between collisions changes with energy, and not on its size, so with few carriers, all of one kind, the bands nearly settle it. Rigid bands are filled to each doping. Two simple models show how much it hangs on the scattering: one time for all carriers, and a rate in proportion to the density of states, as sound waves give. σ/τ is the conductivity for each second of that one time. A mean S is tr(σS)/tr σ, in which each direction counts by its conductivity, so off-diagonal terms can put it outside the three entries shown. The second model's rate can turn the sign of S, which is that model's doing and no prediction. Where heat excites about as many carriers as the doping gives, electrons and holes cancel in S, which then hangs on the gap and on the ratio of their times.

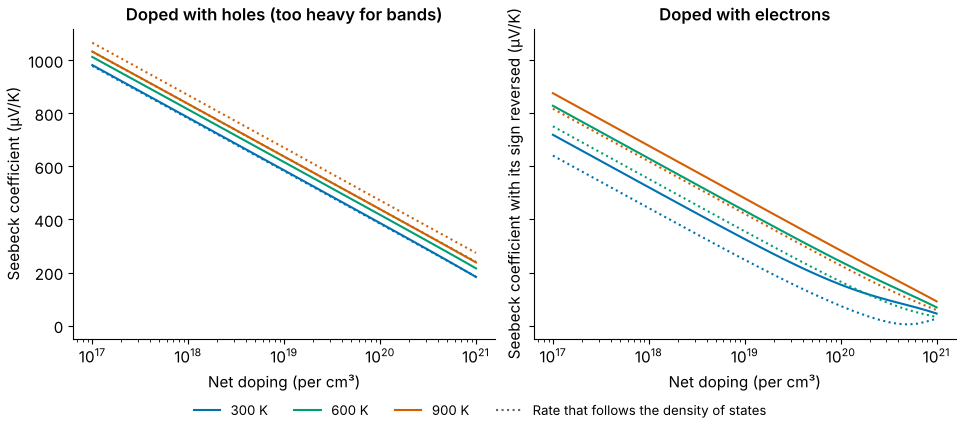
The Seebeck coefficient of ordering S4 of Na15TaVSbO15 from its bands alone, for grains side by side. Solid lines give every carrier the same time between collisions, and dotted ones a rate of scattering in proportion to the density of states. Where the carriers are too heavy for bands, the values are only formal.

With holes, which are too heavy for band transport, so that these are formal values, BoltzTraP2's sums give the following, with S in μV/K:

| T (K) | Net doping per cm³ | Fermi level into the band (eV) | S xx | S yy | S zz | Mean S | Mean S in the second model | σ/τ (S/(m s)) |
| --- | --- | --- | --- | --- | --- | --- | --- | --- |
| 300 | 10¹⁷ | −0.259 | +978 | +1037 | +1059 | +982 | +979 | 1.27×10¹⁴ |
| 300 | 3×10¹⁷ | −0.230 | +884 | +943 | +965 | +887 | +884 | 3.80×10¹⁴ |
| 300 | 10¹⁸ | −0.199 | +780 | +839 | +861 | +784 | +781 | 1.27×10¹⁵ |
| 300 | 3×10¹⁸ | −0.171 | +685 | +744 | +767 | +689 | +686 | 3.80×10¹⁵ |
| 300 | 10¹⁹ | −0.139 | +581 | +640 | +663 | +585 | +582 | 1.27×10¹⁶ |
| 300 | 3×10¹⁹ | −0.111 | +487 | +546 | +568 | +491 | +488 | 3.79×10¹⁶ |
| 300 | 10²⁰ | −0.079 | +383 | +441 | +464 | +386 | +384 | 1.26×10¹⁷ |
| 300 | 3×10²⁰ | −0.050 | +287 | +346 | +369 | +291 | +289 | 3.69×10¹⁷ |
| 300 | 10²¹ | −0.015 | +179 | +237 | +263 | +183 | +184 | 1.14×10¹⁸ |
| 600 | 10¹⁷ | −0.554 | +1009 | +1037 | +1063 | +1013 | +1033 | 7.23×10¹³ |
| 600 | 3×10¹⁷ | −0.497 | +915 | +942 | +969 | +918 | +939 | 2.17×10¹⁴ |
| 600 | 10¹⁸ | −0.434 | +811 | +839 | +865 | +814 | +835 | 7.23×10¹⁴ |
| 600 | 3×10¹⁸ | −0.378 | +717 | +744 | +771 | +720 | +741 | 2.17×10¹⁵ |
| 600 | 10¹⁹ | −0.315 | +613 | +640 | +667 | +616 | +637 | 7.23×10¹⁵ |
| 600 | 3×10¹⁹ | −0.258 | +518 | +545 | +572 | +521 | +542 | 2.16×10¹⁶ |
| 600 | 10²⁰ | −0.196 | +414 | +441 | +468 | +417 | +438 | 7.17×10¹⁶ |
| 600 | 3×10²⁰ | −0.138 | +319 | +345 | +373 | +322 | +344 | 2.12×10¹⁷ |
| 600 | 10²¹ | −0.071 | +212 | +238 | +266 | +216 | +240 | 6.64×10¹⁷ |
| 900 | 10¹⁷ | −0.856 | +1030 | +1045 | +1074 | +1033 | +1066 | 5.16×10¹³ |
| 900 | 3×10¹⁷ | −0.771 | +936 | +951 | +980 | +939 | +972 | 1.55×10¹⁴ |
| 900 | 10¹⁸ | −0.678 | +833 | +848 | +877 | +835 | +869 | 5.17×10¹⁴ |
| 900 | 3×10¹⁸ | −0.592 | +738 | +753 | +783 | +741 | +774 | 1.55×10¹⁵ |
| 900 | 10¹⁹ | −0.499 | +634 | +650 | +679 | +637 | +670 | 5.16×10¹⁵ |
| 900 | 3×10¹⁹ | −0.414 | +540 | +555 | +584 | +542 | +576 | 1.55×10¹⁶ |
| 900 | 10²⁰ | −0.320 | +436 | +451 | +480 | +438 | +472 | 5.13×10¹⁶ |
| 900 | 3×10²⁰ | −0.233 | +341 | +355 | +385 | +343 | +377 | 1.52×10¹⁷ |
| 900 | 10²¹ | −0.135 | +235 | +249 | +279 | +238 | +274 | 4.82×10¹⁷ |

With four different tenths of the k-points left out of the fit, the mean S at 300 K and 10¹⁹ holes per cm³ is +585.0, +584.7, +585.0 and +585.0.

With electrons, BoltzTraP2's sums give the following, with S in μV/K:

| T (K) | Net doping per cm³ | Fermi level into the band (eV) | S xx | S yy | S zz | Mean S | Mean S in the second model | σ/τ (S/(m s)) |
| --- | --- | --- | --- | --- | --- | --- | --- | --- |
| 300 | 10¹⁷ | −0.152 | −742 | −691 | −693 | −719 | −641 | 1.94×10¹⁵ |
| 300 | 3×10¹⁷ | −0.124 | −647 | −597 | −598 | −625 | −546 | 5.82×10¹⁵ |
| 300 | 10¹⁸ | −0.093 | −544 | −493 | −495 | −521 | −443 | 1.94×10¹⁶ |
| 300 | 3×10¹⁸ | −0.064 | −450 | −399 | −401 | −427 | −349 | 5.79×10¹⁶ |
| 300 | 10¹⁹ | −0.031 | −349 | −297 | −299 | −326 | −248 | 1.90×10¹⁷ |
| 300 | 3×10¹⁹ | +0.001 | −262 | −206 | −208 | −238 | −160 | 5.48×10¹⁷ |
| 300 | 10²⁰ | +0.043 | −181 | −114 | −116 | −154 | −74 | 1.61×10¹⁸ |
| 300 | 3×10²⁰ | +0.091 | −125 | −36 | −38 | −98 | −15 | 3.73×10¹⁸ |
| 300 | 10²¹ | +0.162 | −61 | +66 | +63 | −45 | −26 | 7.75×10¹⁸ |
| 600 | 10¹⁷ | −0.382 | −856 | −771 | −772 | −829 | −751 | 1.14×10¹⁵ |
| 600 | 3×10¹⁷ | −0.325 | −761 | −676 | −678 | −734 | −656 | 3.41×10¹⁵ |
| 600 | 10¹⁸ | −0.263 | −658 | −572 | −574 | −630 | −553 | 1.14×10¹⁶ |
| 600 | 3×10¹⁸ | −0.206 | −563 | −478 | −479 | −536 | −458 | 3.40×10¹⁶ |
| 600 | 10¹⁹ | −0.143 | −460 | −374 | −376 | −433 | −355 | 1.13×10¹⁷ |
| 600 | 3×10¹⁹ | −0.085 | −367 | −280 | −282 | −340 | −263 | 3.32×10¹⁷ |
| 600 | 10²⁰ | −0.018 | −267 | −178 | −179 | −241 | −165 | 1.04×10¹⁸ |
| 600 | 3×10²⁰ | +0.051 | −181 | −84 | −86 | −157 | −88 | 2.69×10¹⁸ |
| 600 | 10²¹ | +0.146 | −84 | +29 | +28 | −69 | −32 | 6.22×10¹⁸ |
| 900 | 10¹⁷ | −0.640 | −895 | −819 | −819 | −876 | −817 | 7.36×10¹⁴ |
| 900 | 3×10¹⁷ | −0.555 | −800 | −725 | −725 | −781 | −723 | 2.21×10¹⁵ |
| 900 | 10¹⁸ | −0.462 | −696 | −621 | −621 | −678 | −619 | 7.36×10¹⁵ |
| 900 | 3×10¹⁸ | −0.376 | −602 | −526 | −527 | −583 | −525 | 2.21×10¹⁶ |
| 900 | 10¹⁹ | −0.283 | −498 | −423 | −423 | −480 | −421 | 7.32×10¹⁶ |
| 900 | 3×10¹⁹ | −0.197 | −404 | −328 | −328 | −385 | −327 | 2.17×10¹⁷ |
| 900 | 10²⁰ | −0.100 | −301 | −225 | −225 | −283 | −227 | 6.97×10¹⁷ |
| 900 | 3×10²⁰ | −0.007 | −207 | −130 | −130 | −191 | −140 | 1.89×10¹⁸ |
| 900 | 10²¹ | +0.113 | −102 | −31 | −27 | −91 | −58 | 4.66×10¹⁸ |

With four different tenths of the k-points left out of the fit, the mean S at 300 K and 10¹⁹ electrons per cm³ is −326.0, −326.0, −325.8 and −325.9.

#### Limits

The error bar on a Seebeck coefficient from the bands alone is its largest change when a tenth of the k-points is left out of the fit. That covers the sampling alone, and not the functional or the model. Two of the holes' bands meet within 0.1 eV of the edge. The series rounds such a crossing, which can move the mass by more than its error bar. No power factor of S29 is given for holes. The holes' conductivity mass is over 3 electron masses, so they would go only about an atomic spacing between collisions, and band transport doesn't describe them. No power factor of S29 is given for electrons. It would need the static permittivity and the elastic constants of this cell from DFT. The holes are so heavy that they may hop, and the Seebeck coefficient of a band then doesn't apply. The bands are taken as rigid, and as they are at 0 K. Whether the crystal can be doped so far, or survives these temperatures, isn't decided here.
